# Simulated properties of K3Na7Li8Si6O3F36, polymorph S15

The nominal charges in K3Na7Li8Si6O3F36 are K +1, Na +1, Li +1, Si +4, O -2 and F -1. A structure search gave the polymorphs and their orderings their names. “The learned potential” is the interatomic potential of that search. Our DFT code, like VASP, is a plane-wave DFT code. These logs supplement a report on the compound, whose other calculations supply the inputs that aren't derived here.

S15, an ordered state, as relaxed in r²SCAN+rVV10 with no U, in fractional coordinates:
P1; a 7.424, b 10.427, c 10.838, α 118.0, β 96.8, γ 93.2
K 0.503 0.353 0.589
K 0.732 0.761 0.767
K 0.454 0.139 0.744
Na 0.493 0.648 0.424
Na 0.145 0.315 0.244
Na 0.667 0.357 0.069
Na 0.570 0.767 0.142
Na 0.274 0.616 0.864
Na 0.955 0.648 0.333
Na 0.979 0.286 0.662
Li 0.123 0.728 0.112
Li 0.078 0.956 0.069
Li 0.800 0.090 0.343
Li 0.978 0.089 0.872
Li 0.399 0.020 0.198
Li 0.341 0.126 0.989
Li 0.725 0.078 0.079
Li 0.138 0.872 0.643
Si 0.172 0.573 0.565
Si 0.776 0.403 0.388
Si 0.764 0.957 0.532
Si 0.178 0.433 0.021
Si 0.808 0.551 0.938
Si 0.124 0.002 0.409
O 0.025 0.527 0.982
O 0.917 0.019 0.463
O 0.987 0.494 0.437
F 0.375 0.655 0.688
F 0.345 0.339 0.056
F 0.606 0.894 0.603
F 0.323 0.991 0.343
F 0.592 0.596 0.901
F 0.567 0.302 0.326
F 0.756 0.588 0.101
F 0.198 0.182 0.521
F 0.654 0.821 0.369
F 0.218 0.348 0.849
F 0.309 0.464 0.453
F 0.702 0.499 0.300
F 0.347 0.574 0.066
F 0.710 0.375 0.872
F 0.628 0.082 0.532
F 0.692 0.527 0.529
F 0.222 0.699 0.507
F 0.220 0.958 0.531
F 0.255 0.113 0.129
F 0.268 0.829 0.056
F 0.576 0.124 0.966
F 0.900 0.999 0.970
F 0.194 0.026 0.819
F 0.637 0.994 0.180
F 0.895 0.831 0.544
F 0.020 0.292 0.993
F 0.882 0.736 0.005
F 0.032 0.041 0.275
F 0.152 0.461 0.638
F 0.838 0.272 0.229
F 0.067 0.818 0.290
F 0.860 0.082 0.704
F 0.837 0.512 0.772
F 0.826 0.296 0.467
F 0.066 0.701 0.689
F 0.157 0.511 0.197
K has 7 to 10 F at 2.54–3.09 Å (uncounted ones from 3.11); Na has 5 to 7 O/F at 2.15–2.71 Å (uncounted ones from 2.67); Li has 4 or 5 O/F at 1.77–2.12 Å; Si has 6 O/F at 1.68–1.76 Å.
By those neighbours, the K polyhedra share corners and faces with one another and form chains; the Na polyhedra share corners, edges and faces with one another and form chains; the Li polyhedra share corners and edges with one another and form chains; the Si polyhedra share corners with one another and form isolated groups. All the bonds between cations and anions together form a three-dimensional network.

A calculation below may use another cell or other axes, or relax the structure again.

## Charges and bonding of K3Na7Li8Si6O3F36 in polymorph S15

It is one ordered structure, in space group P1.

Bader's analysis divides space at the surfaces across which the electron density has no gradient, so that each nucleus has a basin. The basins were found in the density of all electrons, rebuilt from the projector-augmented waves, with the weights of Yu and Trinkle in critic2. The smooth valence density was then added up in them, since a grid can't resolve the cusps at the nuclei.

The cell has 63 atoms, and these vectors in Å, which fix the axes x, y and z and all fractional coordinates: a₁ = (7.4240, 0.0097, 0.0055); a₂ = (-0.5942, 10.4099, 0.0103); a₃ = (-1.2828, -5.1721, 9.4372). The density is that of r²SCAN+rVV10 in VASP at 600 eV, on a 3×2×2 mesh of k-points, and is tabulated on a grid of 128×180×192 points.

```
       N       E                     dE             d eps       ncg     rms          rms(c)
DAV:   1    -0.454976347535E+03   -0.45498E+03   -0.10329E+01  5496   0.162E+01    0.535E+00
DAV:   2    -0.454918866905E+03    0.57481E-01   -0.10955E+00  5984   0.690E+00    0.445E+00
DAV:   3    -0.454891681933E+03    0.27185E-01   -0.17590E-01  6616   0.223E+00    0.192E+00
DAV:   4    -0.454887381018E+03    0.43009E-02   -0.19224E-02  7168   0.824E-01    0.400E-01
DAV:   5    -0.454886196277E+03    0.11847E-02   -0.58321E-03  6352   0.402E-01    0.147E-01
DAV:   6    -0.454885473243E+03    0.72303E-03   -0.94165E-04  6280   0.153E-01    0.101E-01
DAV:   7    -0.454885047115E+03    0.42613E-03   -0.35653E-04  6704   0.135E-01    0.272E-02
DAV:   8    -0.454884811920E+03    0.23520E-03   -0.27352E-04  6328   0.151E-01    0.332E-02
DAV:   9    -0.454884819377E+03   -0.74570E-05   -0.33872E-04  6056   0.819E-02    0.210E-02
DAV:  10    -0.454884822003E+03   -0.26261E-05   -0.28112E-05  3288   0.394E-02
   1 F= -.45488482E+03 E0= -.45488482E+03  d E =-.220783E-36
```

This is critic2's table, with the atoms in order of atomic number. Volumes are in bohr³, each of 0.14818 Å³. The last column has the valence electrons in each basin, and the columns cp, ncp and mult, which label the sites, aren't used. Nor are Pop and Lap, the sums of the whole density and its Laplacian, which the cusps spoil.

```
* Integrated atomic properties
# Integrable properties 1 to 4
# Id   cp   ncp   Name  Z   mult     Volume            Pop             Lap          electrons
  1    1    1      Li   3   --   1.98644376E+01  2.09641983E+00  1.54289824E-01  2.09657052E+00
  2    2    2      Li   3   --   2.13894716E+01  2.08802899E+00  3.21842743E-03  2.08731094E+00
  3    3    3      Li   3   --   2.04907118E+01  2.09222452E+00 -1.24495778E-01  2.09239603E+00
  4    4    4      Li   3   --   2.06093601E+01  2.09204810E+00  2.15955160E-02  2.09193337E+00
  5    5    5      Li   3   --   2.05182180E+01  2.09298075E+00  4.67188698E-02  2.09267898E+00
  6    6    6      Li   3   --   1.98095361E+01  2.09906534E+00 -1.45371424E-02  2.09918981E+00
  7    7    7      Li   3   --   2.04616417E+01  2.09636657E+00 -4.33901058E-02  2.09559367E+00
  8    8    8      Li   3   --   2.01853539E+01  2.08725809E+00  1.65659923E-02  2.08758611E+00
  9    9    9      O    8   --   8.82142380E+01  9.64495700E+00  2.38061869E-01  7.62964883E+00
  10   10   10     O    8   --   8.70465489E+01  9.62721053E+00  1.56987366E-01  7.62762410E+00
  11   11   11     O    8   --   8.85083761E+01  9.63293883E+00  5.90233349E-01  7.60884848E+00
  12   12   12     F    9   --   1.08000934E+02  9.93697442E+00  8.95361479E-01  7.86272836E+00
  13   13   13     F    9   --   9.68172997E+01  9.88815607E+00  2.43381023E-02  7.87131070E+00
  14   14   14     F    9   --   1.02196870E+02  9.85681042E+00 -2.17301110E-01  7.86214632E+00
  15   15   15     F    9   --   9.97347904E+01  9.84592304E+00 -1.12667300E-01  7.86876662E+00
  16   16   16     F    9   --   9.96560050E+01  9.87885378E+00  1.46996660E-01  7.86662105E+00
  17   17   17     F    9   --   9.93925100E+01  9.83255441E+00  6.03507488E-01  7.85941904E+00
  18   18   18     F    9   --   9.28088532E+01  9.85758980E+00 -1.41741174E+00  7.86968370E+00
  19   19   19     F    9   --   9.55221607E+01  9.85759570E+00  8.48187157E-02  7.86243834E+00
  20   20   20     F    9   --   1.06144434E+02  9.88350049E+00 -3.40321873E-02  7.86773106E+00
  21   21   21     F    9   --   1.02507702E+02  9.88557492E+00  9.86569188E-01  7.87091123E+00
  22   22   22     F    9   --   9.06055825E+01  9.84059788E+00 -1.89072602E-01  7.86453416E+00
  23   23   23     F    9   --   9.40395083E+01  9.89285342E+00  6.39976070E-01  7.86753035E+00
  24   24   24     F    9   --   9.94622841E+01  9.84576060E+00  4.75783017E-01  7.87082902E+00
  25   25   25     F    9   --   9.97593127E+01  9.87446618E+00 -1.49690845E+00  7.86680131E+00
  26   26   26     F    9   --   9.55509339E+01  9.85481469E+00 -5.81407307E-02  7.86608543E+00
  27   27   27     F    9   --   8.73879631E+01  9.85086802E+00  1.22929895E-01  7.86397849E+00
  28   28   28     F    9   --   9.07772597E+01  9.84407240E+00 -1.09948388E+00  7.87166691E+00
  29   29   29     F    9   --   9.05290271E+01  9.86654105E+00 -5.15745177E-02  7.86686149E+00
  30   30   30     F    9   --   1.09745156E+02  9.86059639E+00  6.55378828E-01  7.88827682E+00
  31   31   31     F    9   --   1.22772676E+02  9.87151153E+00  8.93894293E-02  7.89436638E+00
  32   32   32     F    9   --   1.28075061E+02  9.86764934E+00 -2.37069131E+00  7.88473533E+00
  33   33   33     F    9   --   1.17261100E+02  9.89936469E+00 -6.88634015E-01  7.89152974E+00
  34   34   34     F    9   --   1.22888983E+02  9.87577760E+00 -6.25297668E-04  7.89112197E+00
  35   35   35     F    9   --   1.24103076E+02  9.86885552E+00  5.43649071E-01  7.89283842E+00
  36   36   36     F    9   --   8.91625634E+01  9.84998485E+00 -1.08215617E-01  7.87467754E+00
  37   37   37     F    9   --   9.73079331E+01  9.84963287E+00  4.13088781E-01  7.87388354E+00
  38   38   38     F    9   --   9.83860866E+01  9.88628332E+00  2.12368667E-01  7.87720625E+00
  39   39   39     F    9   --   9.69615260E+01  9.88671766E+00  1.46132965E-01  7.88270106E+00
  40   40   40     F    9   --   8.81084670E+01  9.84531519E+00 -9.74147815E-01  7.86446543E+00
  41   41   41     F    9   --   9.31757444E+01  9.92635981E+00  1.98492006E-01  7.88073855E+00
  42   42   42     F    9   --   9.48416771E+01  9.84420524E+00 -4.72361289E-01  7.87166193E+00
  43   43   43     F    9   --   9.95955966E+01  9.90311586E+00  3.58717280E-01  7.87489911E+00
  44   44   44     F    9   --   9.18771296E+01  9.90723071E+00  1.56297226E-01  7.86498524E+00
  45   45   45     F    9   --   9.02759441E+01  9.86346319E+00  1.66021197E+00  7.87521430E+00
  46   46   46     F    9   --   1.02329359E+02  9.86071699E+00  6.52250112E-02  7.87217781E+00
  47   47   47     F    9   --   1.00646745E+02  9.94357231E+00 -1.82365098E+00  7.87269746E+00
  48   48   48     Na   11  --   6.40831712E+01  1.00667483E+01  3.35133824E-01  6.08222092E+00
  49   49   49     Na   11  --   5.76644530E+01  1.00535433E+01  6.00708786E-01  6.09911275E+00
  50   50   50     Na   11  --   5.59528803E+01  1.00719161E+01  1.65845676E+00  6.10052968E+00
  51   51   51     Na   11  --   5.76563142E+01  1.02006967E+01 -1.02233843E+00  6.09577317E+00
  52   52   52     Na   11  --   5.81426102E+01  1.02730879E+01 -1.78485135E+00  6.09721196E+00
  53   53   53     Na   11  --   5.23531905E+01  1.00847929E+01 -6.10464786E-02  6.10263049E+00
  54   54   54     Na   11  --   5.68209938E+01  1.00376157E+01  3.84671568E-01  6.08989458E+00
  55   55   55     Si   14  --   1.62648092E+01  1.06539259E+01  5.41302515E-01  6.68967006E-01
  56   56   56     Si   14  --   1.63074746E+01  1.04990301E+01 -1.52858196E+00  6.68106641E-01
  57   57   57     Si   14  --   1.63849061E+01  1.07651264E+01 -3.11942080E-01  6.69937311E-01
  58   58   58     Si   14  --   1.63307845E+01  1.09203244E+01  6.94701316E-03  6.67892348E-01
  59   59   59     Si   14  --   1.62751087E+01  1.05668493E+01  2.48212311E+00  6.67982661E-01
  60   60   60     Si   14  --   1.61617950E+01  1.05616308E+01 -1.05129567E-01  6.63397142E-01
  61   61   61     K    19  --   1.26416841E+02  1.77580335E+01 -6.36414734E-01  8.09106983E+00
  62   62   62     K    19  --   1.32567764E+02  1.78650333E+01 -8.22622968E-01  8.09127162E+00
  63   63   63     K    19  --   1.20541379E+02  1.96176299E+01  1.85402279E+00  8.10640372E+00
------------------------------------------------------------------------------------------------
  Sum                            4.92543062E+03  5.91049343E+02  5.34372546E-12  3.94000003E+02
```

critic2 took 17.0 s, reading the grids included, with 16 threads (AMD EPYC).

The basins hold 394.000 of the cell's 394 valence electrons, and fill 729.87 of its 729.87 Å³. An atom's charge is the valence count that the calculation gives it, less the electrons N in its basin. Its radius is that of a sphere of the basin's volume.

| Site | Atoms | Fractional position | Valence | N | Charge (e) | Volume (Å³) | Radius (Å) |
| --- | --- | --- | --- | --- | --- | --- | --- |
| K1 | 1 | 0.503 0.353 0.589 | 9 | 8.091 | +0.909 | 18.73 | 1.65 |
| K2 | 1 | 0.732 0.761 0.767 | 9 | 8.091 | +0.909 | 19.64 | 1.67 |
| K3 | 1 | 0.454 0.139 0.744 | 9 | 8.106 | +0.894 | 17.86 | 1.62 |
| Na1 | 1 | 0.493 0.648 0.424 | 7 | 6.082 | +0.918 | 9.50 | 1.31 |
| Na2 | 1 | 0.145 0.315 0.244 | 7 | 6.099 | +0.901 | 8.54 | 1.27 |
| Na3 | 1 | 0.667 0.357 0.069 | 7 | 6.101 | +0.899 | 8.29 | 1.26 |
| Na4 | 1 | 0.570 0.767 0.142 | 7 | 6.096 | +0.904 | 8.54 | 1.27 |
| Na5 | 1 | 0.274 0.616 0.864 | 7 | 6.097 | +0.903 | 8.62 | 1.27 |
| Na6 | 1 | 0.955 0.648 0.333 | 7 | 6.103 | +0.897 | 7.76 | 1.23 |
| Na7 | 1 | 0.979 0.286 0.662 | 7 | 6.090 | +0.910 | 8.42 | 1.26 |
| Li1 | 1 | 0.123 0.728 0.112 | 3 | 2.097 | +0.903 | 2.94 | 0.89 |
| Li2 | 1 | 0.078 0.956 0.069 | 3 | 2.087 | +0.913 | 3.17 | 0.91 |
| Li3 | 1 | 0.800 0.090 0.343 | 3 | 2.092 | +0.908 | 3.04 | 0.90 |
| Li4 | 1 | 0.978 0.089 0.872 | 3 | 2.092 | +0.908 | 3.05 | 0.90 |
| Li5 | 1 | 0.399 0.020 0.198 | 3 | 2.093 | +0.907 | 3.04 | 0.90 |
| Li6 | 1 | 0.341 0.126 0.989 | 3 | 2.099 | +0.901 | 2.94 | 0.89 |
| Li7 | 1 | 0.725 0.078 0.079 | 3 | 2.096 | +0.904 | 3.03 | 0.90 |
| Li8 | 1 | 0.138 0.872 0.643 | 3 | 2.088 | +0.912 | 2.99 | 0.89 |
| Si1 | 1 | 0.172 0.573 0.565 | 4 | 0.669 | +3.331 | 2.41 | 0.83 |
| Si2 | 1 | 0.776 0.403 0.388 | 4 | 0.668 | +3.332 | 2.42 | 0.83 |
| Si3 | 1 | 0.764 0.957 0.532 | 4 | 0.670 | +3.330 | 2.43 | 0.83 |
| Si4 | 1 | 0.178 0.433 0.021 | 4 | 0.668 | +3.332 | 2.42 | 0.83 |
| Si5 | 1 | 0.808 0.551 0.938 | 4 | 0.668 | +3.332 | 2.41 | 0.83 |
| Si6 | 1 | 0.124 0.002 0.409 | 4 | 0.663 | +3.337 | 2.39 | 0.83 |
| O1 | 1 | 0.025 0.527 0.982 | 6 | 7.630 | -1.630 | 13.07 | 1.46 |
| O2 | 1 | 0.917 0.019 0.463 | 6 | 7.628 | -1.628 | 12.90 | 1.45 |
| O3 | 1 | 0.987 0.494 0.437 | 6 | 7.609 | -1.609 | 13.12 | 1.46 |
| F1 | 1 | 0.375 0.655 0.688 | 7 | 7.863 | -0.863 | 16.00 | 1.56 |
| F2 | 1 | 0.345 0.339 0.056 | 7 | 7.871 | -0.871 | 14.35 | 1.51 |
| F3 | 1 | 0.606 0.894 0.603 | 7 | 7.862 | -0.862 | 15.14 | 1.53 |
| F4 | 1 | 0.323 0.991 0.343 | 7 | 7.869 | -0.869 | 14.78 | 1.52 |
| F5 | 1 | 0.592 0.596 0.901 | 7 | 7.867 | -0.867 | 14.77 | 1.52 |
| F6 | 1 | 0.567 0.302 0.326 | 7 | 7.859 | -0.859 | 14.73 | 1.52 |
| F7 | 1 | 0.756 0.588 0.101 | 7 | 7.870 | -0.870 | 13.75 | 1.49 |
| F8 | 1 | 0.198 0.182 0.521 | 7 | 7.862 | -0.862 | 14.15 | 1.50 |
| F9 | 1 | 0.654 0.821 0.369 | 7 | 7.868 | -0.868 | 15.73 | 1.55 |
| F10 | 1 | 0.218 0.348 0.849 | 7 | 7.871 | -0.871 | 15.19 | 1.54 |
| F11 | 1 | 0.309 0.464 0.453 | 7 | 7.864 | -0.864 | 13.43 | 1.47 |
| F12 | 1 | 0.702 0.499 0.300 | 7 | 7.867 | -0.867 | 13.94 | 1.49 |
| F13 | 1 | 0.347 0.574 0.066 | 7 | 7.871 | -0.871 | 14.74 | 1.52 |
| F14 | 1 | 0.710 0.375 0.872 | 7 | 7.867 | -0.867 | 14.78 | 1.52 |
| F15 | 1 | 0.628 0.082 0.532 | 7 | 7.866 | -0.866 | 14.16 | 1.50 |
| F16 | 1 | 0.692 0.527 0.529 | 7 | 7.864 | -0.864 | 12.95 | 1.46 |
| F17 | 1 | 0.222 0.699 0.507 | 7 | 7.872 | -0.872 | 13.45 | 1.48 |
| F18 | 1 | 0.220 0.958 0.531 | 7 | 7.867 | -0.867 | 13.42 | 1.47 |
| F19 | 1 | 0.255 0.113 0.129 | 7 | 7.888 | -0.888 | 16.26 | 1.57 |
| F20 | 1 | 0.268 0.829 0.056 | 7 | 7.894 | -0.894 | 18.19 | 1.63 |
| F21 | 1 | 0.576 0.124 0.966 | 7 | 7.885 | -0.885 | 18.98 | 1.65 |
| F22 | 1 | 0.900 0.999 0.970 | 7 | 7.891 | -0.891 | 17.38 | 1.61 |
| F23 | 1 | 0.194 0.026 0.819 | 7 | 7.891 | -0.891 | 18.21 | 1.63 |
| F24 | 1 | 0.637 0.994 0.180 | 7 | 7.893 | -0.893 | 18.39 | 1.64 |
| F25 | 1 | 0.895 0.831 0.544 | 7 | 7.875 | -0.875 | 13.21 | 1.47 |
| F26 | 1 | 0.020 0.292 0.993 | 7 | 7.874 | -0.874 | 14.42 | 1.51 |
| F27 | 1 | 0.882 0.736 0.005 | 7 | 7.877 | -0.877 | 14.58 | 1.52 |
| F28 | 1 | 0.032 0.041 0.275 | 7 | 7.883 | -0.883 | 14.37 | 1.51 |
| F29 | 1 | 0.152 0.461 0.638 | 7 | 7.864 | -0.864 | 13.06 | 1.46 |
| F30 | 1 | 0.838 0.272 0.229 | 7 | 7.881 | -0.881 | 13.81 | 1.49 |
| F31 | 1 | 0.067 0.818 0.290 | 7 | 7.872 | -0.872 | 14.05 | 1.50 |
| F32 | 1 | 0.860 0.082 0.704 | 7 | 7.875 | -0.875 | 14.76 | 1.52 |
| F33 | 1 | 0.837 0.512 0.772 | 7 | 7.865 | -0.865 | 13.61 | 1.48 |
| F34 | 1 | 0.826 0.296 0.467 | 7 | 7.875 | -0.875 | 13.38 | 1.47 |
| F35 | 1 | 0.066 0.701 0.689 | 7 | 7.872 | -0.872 | 15.16 | 1.54 |
| F36 | 1 | 0.157 0.511 0.197 | 7 | 7.873 | -0.873 | 14.91 | 1.53 |

For an error bar the charges were found again in r²SCAN with lighter settings: 500 eV, a 2×1×1 mesh, a grid of 108×144×150 points and no rVV10.

```
* Integrated atomic properties
# Integrable properties 1 to 4
# Id   cp   ncp   Name  Z   mult     Volume            Pop             Lap          electrons
  1    1    1      Li   3   --   1.99773295E+01  2.09675038E+00  2.32455067E-02  2.09656859E+00
  2    2    2      Li   3   --   2.15914253E+01  2.08682916E+00 -5.41439427E-02  2.08781797E+00
  3    3    3      Li   3   --   2.06726259E+01  2.09181862E+00  3.91152719E-02  2.09256742E+00
  4    4    4      Li   3   --   2.06923686E+01  2.09157230E+00  9.63848085E-02  2.09160405E+00
  5    5    5      Li   3   --   2.06802306E+01  2.09368108E+00 -1.73161426E-01  2.09265985E+00
  6    6    6      Li   3   --   2.00719856E+01  2.09961893E+00  2.19834361E-01  2.09945803E+00
  7    7    7      Li   3   --   2.05626657E+01  2.09469669E+00 -3.60695169E-01  2.09533082E+00
  8    8    8      Li   3   --   2.02548699E+01  2.08709841E+00  1.78878918E-01  2.08738463E+00
  9    9    9      O    8   --   8.85468174E+01  9.63010004E+00 -1.91346892E+00  7.62945833E+00
  10   10   10     O    8   --   8.72546084E+01  9.62969210E+00  7.56362539E-02  7.62693882E+00
  11   11   11     O    8   --   8.86548326E+01  9.58862398E+00  5.72372243E-01  7.60748036E+00
  12   12   12     F    9   --   1.07975138E+02  9.84206605E+00 -3.58522726E-02  7.86355049E+00
  13   13   13     F    9   --   9.70690237E+01  9.84691377E+00  4.59025280E-01  7.87222405E+00
  14   14   14     F    9   --   1.02091763E+02  9.79510731E+00  8.06632142E-01  7.86196226E+00
  15   15   15     F    9   --   1.00124306E+02  9.86901423E+00 -3.01869058E-01  7.87055677E+00
  16   16   16     F    9   --   9.96845665E+01  1.00036522E+01 -2.72204695E-01  7.86823845E+00
  17   17   17     F    9   --   9.95252950E+01  9.82531077E+00  7.04895017E-01  7.86017241E+00
  18   18   18     F    9   --   9.25913313E+01  9.81077809E+00  7.75133753E-01  7.86778856E+00
  19   19   19     F    9   --   9.54453691E+01  9.89220667E+00 -3.12107125E-01  7.86141452E+00
  20   20   20     F    9   --   1.05665735E+02  9.82503648E+00 -1.41736870E-01  7.86648417E+00
  21   21   21     F    9   --   1.02255945E+02  9.82618528E+00 -1.40714428E+00  7.86930765E+00
  22   22   22     F    9   --   9.04309796E+01  9.87714722E+00  5.38095452E-01  7.86401709E+00
  23   23   23     F    9   --   9.37339296E+01  1.00110701E+01 -6.48995831E+00  7.86624403E+00
  24   24   24     F    9   --   9.95036020E+01  9.83993312E+00  2.57315898E+00  7.87159401E+00
  25   25   25     F    9   --   9.97973437E+01  9.94177098E+00  4.33170515E-01  7.86649811E+00
  26   26   26     F    9   --   9.54944135E+01  9.96069403E+00  8.41425912E-02  7.86630136E+00
  27   27   27     F    9   --   8.72880112E+01  9.84455977E+00 -6.42989469E-01  7.86252417E+00
  28   28   28     F    9   --   9.07728233E+01  9.87588890E+00  1.02434412E+00  7.87103406E+00
  29   29   29     F    9   --   9.02373588E+01  9.84633375E+00 -1.73453849E+00  7.86517221E+00
  30   30   30     F    9   --   1.09553652E+02  9.83041424E+00 -7.22654247E-01  7.88869424E+00
  31   31   31     F    9   --   1.22192760E+02  9.90236503E+00 -1.02742002E+00  7.89381908E+00
  32   32   32     F    9   --   1.27594722E+02  9.95731181E+00 -9.60157776E-01  7.88455227E+00
  33   33   33     F    9   --   1.17007111E+02  9.85392375E+00  3.48428934E-01  7.89165106E+00
  34   34   34     F    9   --   1.22785713E+02  9.96741667E+00  5.58525233E-01  7.89214551E+00
  35   35   35     F    9   --   1.23914056E+02  1.00159150E+01 -2.30692083E-02  7.89365473E+00
  36   36   36     F    9   --   8.91365376E+01  9.84406687E+00  8.52466322E-02  7.87510567E+00
  37   37   37     F    9   --   9.73928417E+01  1.00156778E+01  4.95163954E-01  7.87457210E+00
  38   38   38     F    9   --   9.84927814E+01  9.88268600E+00 -8.59380754E-01  7.87664019E+00
  39   39   39     F    9   --   9.69495111E+01  9.84687091E+00 -2.02128218E-01  7.88223546E+00
  40   40   40     F    9   --   8.79796279E+01  9.80378142E+00 -1.43478535E+00  7.86325035E+00
  41   41   41     F    9   --   9.28643598E+01  9.84100410E+00  2.66381613E-01  7.87898258E+00
  42   42   42     F    9   --   9.46432239E+01  9.83444724E+00 -1.03704176E-01  7.87085820E+00
  43   43   43     F    9   --   9.94692687E+01  9.93400644E+00 -4.87357729E-01  7.87423528E+00
  44   44   44     F    9   --   9.16261632E+01  9.83555912E+00  7.04229596E-01  7.86267650E+00
  45   45   45     F    9   --   9.00559702E+01  9.84961182E+00 -4.11130207E+00  7.87387970E+00
  46   46   46     F    9   --   1.02922066E+02  9.89206417E+00  6.30543107E-02  7.87238681E+00
  47   47   47     F    9   --   1.00294046E+02  9.88003091E+00 -1.98567834E+00  7.87081239E+00
  48   48   48     Na   11  --   6.45050936E+01  9.98224719E+00 -1.62530222E-01  6.08306318E+00
  49   49   49     Na   11  --   5.78314278E+01  9.95330388E+00  2.06672180E+00  6.09939643E+00
  50   50   50     Na   11  --   5.60253450E+01  1.00780617E+01  6.59774792E-01  6.10104104E+00
  51   51   51     Na   11  --   5.77887849E+01  9.96856658E+00 -3.27325000E-01  6.09636531E+00
  52   52   52     Na   11  --   5.81354220E+01  9.99405528E+00 -5.96461617E-01  6.09723446E+00
  53   53   53     Na   11  --   5.25082479E+01  1.01002469E+01 -1.42557934E-01  6.10325655E+00
  54   54   54     Na   11  --   5.70034745E+01  1.00991092E+01  7.90383703E-01  6.09057559E+00
  55   55   55     Si   14  --   1.62794168E+01  1.03761466E+01  1.91352298E+00  6.70262934E-01
  56   56   56     Si   14  --   1.63590928E+01  1.09965055E+01  1.04696995E+01  6.70663595E-01
  57   57   57     Si   14  --   1.63915463E+01  1.05009426E+01  4.94822875E-01  6.70985873E-01
  58   58   58     Si   14  --   1.63294393E+01  1.08046725E+01  5.94105688E-01  6.68687543E-01
  59   59   59     Si   14  --   1.63054137E+01  1.03832517E+01 -1.79838573E+00  6.69794081E-01
  60   60   60     Si   14  --   1.61846620E+01  1.05080418E+01  1.40798751E+00  6.65088712E-01
  61   61   61     K    19  --   1.26540188E+02  1.75518056E+01 -1.01307808E+00  8.09144301E+00
  62   62   62     K    19  --   1.33081252E+02  1.78414477E+01 -1.35513772E+00  8.09225148E+00
  63   63   63     K    19  --   1.20640711E+02  1.81522355E+01  1.63086993E+00  8.10738619E+00
------------------------------------------------------------------------------------------------
  Sum                            4.92543062E+03  5.88601944E+02 -1.14286358E-12  3.94000001E+02
```

critic2 took 10.5 s, reading the grids included, with 16 threads (Intel(R) Xeon(R) Processor @ 2.80GHz).

Then they were found with those settings in the hybrid HSE06.

```
       N       E                     dE             d eps       ncg     rms          rms(c)
DAV:   1    -0.423501117254E+03   -0.42350E+03   -0.35010E+00  1040   0.879E+00    0.318E+00
DAV:   2    -0.423539913710E+03   -0.38796E-01   -0.33774E-01  1336   0.287E+00    0.273E+00
DAV:   3    -0.423533448059E+03    0.64657E-02   -0.26727E-02  1232   0.726E-01    0.212E+00
DAV:   4    -0.423530241194E+03    0.32069E-02   -0.78589E-03   872   0.421E-01    0.162E+00
DAV:   5    -0.423528946089E+03    0.12951E-02   -0.23839E-03   600   0.238E-01    0.124E+00
DAV:   6    -0.423528312219E+03    0.63387E-03   -0.11530E-03   488   0.198E-01    0.938E-01
DAV:   7    -0.423528008611E+03    0.30361E-03   -0.10276E-03   464   0.197E-01    0.709E-01
DAV:   8    -0.423527891643E+03    0.11697E-03   -0.95260E-04   488   0.182E-01    0.536E-01
DAV:   9    -0.423527873055E+03    0.18588E-04   -0.82488E-04   464   0.174E-01    0.406E-01
DAV:  10    -0.423527897923E+03   -0.24868E-04   -0.69483E-04   464   0.155E-01    0.309E-01
DAV:  11    -0.423527937307E+03   -0.39384E-04   -0.55335E-04   464   0.141E-01    0.235E-01
DAV:  12    -0.423527976202E+03   -0.38895E-04   -0.42643E-04   464   0.122E-01    0.180E-01
DAV:  13    -0.423528008825E+03   -0.32623E-04   -0.31622E-04   464   0.107E-01    0.138E-01
DAV:  14    -0.423528033472E+03   -0.24647E-04   -0.22938E-04   464   0.900E-02
   1 F= -.42352803E+03 E0= -.42352803E+03  d E =-.138924E-18
```

```
* Integrated atomic properties
# Integrable properties 1 to 4
# Id   cp   ncp   Name  Z   mult     Volume            Pop             Lap          electrons
  1    1    1      Li   3   --   2.01352530E+01  2.09861254E+00  3.20753452E-02  2.09837850E+00
  2    2    2      Li   3   --   2.17652499E+01  2.08861054E+00 -5.38216128E-02  2.08956525E+00
  3    3    3      Li   3   --   2.08353343E+01  2.09340242E+00  7.76601971E-02  2.09411628E+00
  4    4    4      Li   3   --   2.08400462E+01  2.09330856E+00  8.97675989E-02  2.09328956E+00
  5    5    5      Li   3   --   2.08282651E+01  2.09550558E+00 -1.92132861E-01  2.09444507E+00
  6    6    6      Li   3   --   2.02062162E+01  2.10153748E+00  2.25065266E-01  2.10132900E+00
  7    7    7      Li   3   --   2.06976551E+01  2.09663767E+00 -3.58450392E-01  2.09721686E+00
  8    8    8      Li   3   --   2.03833178E+01  2.08844152E+00  1.48681931E-01  2.08869587E+00
  9    9    9      O    8   --   8.82429144E+01  9.61990315E+00 -1.89588043E+00  7.61934047E+00
  10   10   10     O    8   --   8.69596357E+01  9.61921557E+00  5.00208820E-02  7.61646940E+00
  11   11   11     O    8   --   8.83797688E+01  9.57875644E+00  5.97449973E-01  7.59774281E+00
  12   12   12     F    9   --   1.07994090E+02  9.84092516E+00  5.67237658E-02  7.86258478E+00
  13   13   13     F    9   --   9.69799739E+01  9.84473686E+00  4.51325745E-01  7.87012211E+00
  14   14   14     F    9   --   1.02055214E+02  9.79381123E+00  8.32350370E-01  7.86067969E+00
  15   15   15     F    9   --   1.00064341E+02  9.86657630E+00 -2.49680280E-01  7.86807151E+00
  16   16   16     F    9   --   9.95403917E+01  1.00021323E+01 -2.77256185E-01  7.86690439E+00
  17   17   17     F    9   --   9.95940625E+01  9.82404313E+00  6.82448691E-01  7.85900915E+00
  18   18   18     F    9   --   9.24797699E+01  9.80897449E+00  7.85471899E-01  7.86599361E+00
  19   19   19     F    9   --   9.53900134E+01  9.89091366E+00 -2.74890068E-01  7.86015467E+00
  20   20   20     F    9   --   1.05612118E+02  9.82317112E+00 -8.19653769E-02  7.86467008E+00
  21   21   21     F    9   --   1.02256851E+02  9.82494306E+00 -1.42037569E+00  7.86818196E+00
  22   22   22     F    9   --   9.03430803E+01  9.87554039E+00  4.87984070E-01  7.86253873E+00
  23   23   23     F    9   --   9.35998157E+01  1.00087500E+01 -6.42593541E+00  7.86411110E+00
  24   24   24     F    9   --   9.94390094E+01  9.83809551E+00  2.56446682E+00  7.86980069E+00
  25   25   25     F    9   --   9.97443975E+01  9.94041299E+00  4.16022728E-01  7.86529082E+00
  26   26   26     F    9   --   9.54387629E+01  9.95964278E+00  6.22177288E-02  7.86525652E+00
  27   27   27     F    9   --   8.72452458E+01  9.84356207E+00 -6.17146514E-01  7.86160851E+00
  28   28   28     F    9   --   9.06044068E+01  9.87347358E+00  9.19047198E-01  7.86866565E+00
  29   29   29     F    9   --   9.01689529E+01  9.84446521E+00 -1.70733842E+00  7.86321395E+00
  30   30   30     F    9   --   1.09156896E+02  9.82843139E+00 -7.65865238E-01  7.88661718E+00
  31   31   31     F    9   --   1.22077778E+02  9.90149417E+00 -1.00749012E+00  7.89296770E+00
  32   32   32     F    9   --   1.27440972E+02  9.95794999E+00 -9.57926332E-01  7.88509727E+00
  33   33   33     F    9   --   1.16632883E+02  9.85322422E+00  3.19968289E-01  7.89078753E+00
  34   34   34     F    9   --   1.22665658E+02  9.96734604E+00  5.59783494E-01  7.89200199E+00
  35   35   35     F    9   --   1.23669834E+02  1.00143665E+01 -3.41441830E-02  7.89215213E+00
  36   36   36     F    9   --   8.91049018E+01  9.84193493E+00  1.27076282E-01  7.87295097E+00
  37   37   37     F    9   --   9.73533909E+01  1.00133248E+01  5.80313162E-01  7.87233661E+00
  38   38   38     F    9   --   9.84497875E+01  9.88099239E+00 -8.57580985E-01  7.87496522E+00
  39   39   39     F    9   --   9.68910375E+01  9.84446144E+00 -2.94565147E-01  7.87976235E+00
  40   40   40     F    9   --   8.78445338E+01  9.80166671E+00 -1.43400808E+00  7.86121841E+00
  41   41   41     F    9   --   9.27498247E+01  9.83874059E+00  2.72940428E-01  7.87679401E+00
  42   42   42     F    9   --   9.45834072E+01  9.83174729E+00 -9.20118208E-02  7.86810317E+00
  43   43   43     F    9   --   9.94031761E+01  9.93182978E+00 -4.30687849E-01  7.87209776E+00
  44   44   44     F    9   --   9.15736810E+01  9.83420058E+00  6.61892260E-01  7.86139055E+00
  45   45   45     F    9   --   8.99563090E+01  9.84740963E+00 -4.06115870E+00  7.87175304E+00
  46   46   46     F    9   --   1.02916165E+02  9.89027127E+00  2.02342548E-02  7.87071484E+00
  47   47   47     F    9   --   1.00201311E+02  9.87826630E+00 -1.98283316E+00  7.86913610E+00
  48   48   48     Na   11  --   6.48759891E+01  9.98118036E+00 -2.36553381E-01  6.08231218E+00
  49   49   49     Na   11  --   5.80840113E+01  9.95232988E+00  1.98917904E+00  6.09854943E+00
  50   50   50     Na   11  --   5.62421022E+01  1.00770000E+01  6.69552666E-01  6.10010586E+00
  51   51   51     Na   11  --   5.79860535E+01  9.96759233E+00 -3.40480580E-01  6.09549426E+00
  52   52   52     Na   11  --   5.83568234E+01  9.99298192E+00 -6.20186418E-01  6.09632851E+00
  53   53   53     Na   11  --   5.26681797E+01  1.00991678E+01 -1.73955674E-01  6.10229555E+00
  54   54   54     Na   11  --   5.72532638E+01  1.00979140E+01  7.70133460E-01  6.08953422E+00
  55   55   55     Si   14  --   1.64277984E+01  1.03926481E+01  2.01223257E+00  6.86127101E-01
  56   56   56     Si   14  --   1.65077743E+01  1.10129726E+01  1.03375725E+01  6.86490280E-01
  57   57   57     Si   14  --   1.65408524E+01  1.05175285E+01  4.78715296E-01  6.86923044E-01
  58   58   58     Si   14  --   1.64776741E+01  1.08212033E+01  6.08876901E-01  6.84573648E-01
  59   59   59     Si   14  --   1.64530077E+01  1.03997387E+01 -1.76709861E+00  6.85643455E-01
  60   60   60     Si   14  --   1.63303661E+01  1.05245382E+01  1.48027026E+00  6.80911169E-01
  61   61   61     K    19  --   1.26754519E+02  1.75465987E+01 -1.02920956E+00  8.08691883E+00
  62   62   62     K    19  --   1.33345932E+02  1.78365898E+01 -1.34090443E+00  8.08781745E+00
  63   63   63     K    19  --   1.20630578E+02  1.81462372E+01  1.61401240E+00  8.10168253E+00
------------------------------------------------------------------------------------------------
  Sum                            4.92543062E+03  5.88601981E+02  8.74411654E-13  3.94000001E+02
```

The error bar is the root of the sum of the squares of the two changes in each element's mean. It covers the settings and the choice between these two functionals, and not the choice of how to divide space.

| Element | First run (e) | Lighter settings (e) | HSE06 (e) | ± |
| --- | --- | --- | --- | --- |
| K | +0.904 | +0.903 | +0.908 | 0.005 |
| Na | +0.905 | +0.904 | +0.905 | 0.001 |
| Li | +0.907 | +0.907 | +0.905 | 0.002 |
| Si | +3.332 | +3.331 | +3.315 | 0.016 |
| O | -1.622 | -1.621 | -1.611 | 0.010 |
| F | -0.873 | -0.873 | -0.871 | 0.002 |

Hirshfeld's rule divides space otherwise. It shares the density at each point among the atoms in proportion to their free, neutral densities, and usually gives smaller charges. Here it was applied to the smooth valence density of the first run.

```
* Integrated atomic properties
# Integrable properties 1 to 4
# Id   cp   ncp   Name  Z   mult     Volume            Pop             Lap          electrons
  1    1    1      Li   3   --   7.31346595E+01  2.81462725E+00  2.83212803E+00  2.79029019E+00
  2    2    2      Li   3   --   8.32030404E+01  2.78372724E+00  2.75756528E+00  2.77094393E+00
  3    3    3      Li   3   --   7.47319196E+01  2.80642752E+00  2.77802006E+00  2.78474552E+00
  4    4    4      Li   3   --   8.40860800E+01  2.79225535E+00  2.76115806E+00  2.77679037E+00
  5    5    5      Li   3   --   8.56134898E+01  2.78721410E+00  2.76834291E+00  2.77230780E+00
  6    6    6      Li   3   --   8.57259526E+01  2.79793655E+00  2.71478697E+00  2.78134225E+00
  7    7    7      Li   3   --   8.75923141E+01  2.78487710E+00  2.69368970E+00  2.76956974E+00
  8    8    8      Li   3   --   8.16202823E+01  2.80531952E+00  2.90122577E+00  2.78605848E+00
  9    9    9      O    8   --   5.11133584E+01  8.33215794E+00 -2.93689493E+00  6.30534287E+00
  10   10   10     O    8   --   5.09017833E+01  8.31999009E+00 -2.91085073E+00  6.30931469E+00
  11   11   11     O    8   --   5.18603312E+01  8.33704096E+00 -2.89112147E+00  6.29851408E+00
  12   12   12     F    9   --   6.38476737E+01  9.26964910E+00 -2.49617958E+00  7.19161958E+00
  13   13   13     F    9   --   5.93463356E+01  9.16431456E+00 -2.69129697E+00  7.14426336E+00
  14   14   14     F    9   --   6.36035535E+01  9.17982973E+00 -2.50344053E+00  7.18078874E+00
  15   15   15     F    9   --   6.04253364E+01  9.13089462E+00 -2.62044741E+00  7.15074359E+00
  16   16   16     F    9   --   6.17818565E+01  9.19265392E+00 -2.54749651E+00  7.17630261E+00
  17   17   17     F    9   --   6.10153111E+01  9.12215573E+00 -2.63033388E+00  7.14403164E+00
  18   18   18     F    9   --   5.93008936E+01  9.14924849E+00 -2.59799416E+00  7.15664519E+00
  19   19   19     F    9   --   6.09475059E+01  9.16775111E+00 -2.55364490E+00  7.16732366E+00
  20   20   20     F    9   --   6.27519414E+01  9.17951897E+00 -2.59889264E+00  7.15901748E+00
  21   21   21     F    9   --   6.24128774E+01  9.17243200E+00 -2.63493949E+00  7.15304024E+00
  22   22   22     F    9   --   5.88329398E+01  9.15366598E+00 -2.52068376E+00  7.17262954E+00
  23   23   23     F    9   --   5.91558119E+01  9.19922500E+00 -2.55016551E+00  7.16953776E+00
  24   24   24     F    9   --   6.01204245E+01  9.13022436E+00 -2.65436568E+00  7.15089289E+00
  25   25   25     F    9   --   6.22402059E+01  9.17582874E+00 -2.58058844E+00  7.16327793E+00
  26   26   26     F    9   --   6.10691349E+01  9.15416243E+00 -2.59318832E+00  7.16046786E+00
  27   27   27     F    9   --   5.90238724E+01  9.16825568E+00 -2.52755352E+00  7.17599024E+00
  28   28   28     F    9   --   5.81310113E+01  9.13852566E+00 -2.59080756E+00  7.16338748E+00
  29   29   29     F    9   --   5.86754548E+01  9.16385013E+00 -2.60510640E+00  7.16009054E+00
  30   30   30     F    9   --   6.39755484E+01  9.28990219E+00 -2.08949417E+00  7.32599926E+00
  31   31   31     F    9   --   6.61844512E+01  9.28203379E+00 -2.20022273E+00  7.31062773E+00
  32   32   32     F    9   --   6.83413934E+01  9.31983059E+00 -2.02737423E+00  7.34285311E+00
  33   33   33     F    9   --   6.64178081E+01  9.33185962E+00 -2.11351111E+00  7.33175154E+00
  34   34   34     F    9   --   6.74534196E+01  9.31513909E+00 -2.07210402E+00  7.33853384E+00
  35   35   35     F    9   --   6.70208331E+01  9.28755386E+00 -2.12554965E+00  7.31904345E+00
  36   36   36     F    9   --   5.71502815E+01  9.12992891E+00 -2.66018127E+00  7.15180430E+00
  37   37   37     F    9   --   5.89691822E+01  9.10845378E+00 -2.74666883E+00  7.12991470E+00
  38   38   38     F    9   --   5.96277774E+01  9.14834156E+00 -2.76278716E+00  7.13633862E+00
  39   39   39     F    9   --   5.78498712E+01  9.13453333E+00 -2.81940045E+00  7.12912576E+00
  40   40   40     F    9   --   5.85516402E+01  9.14881292E+00 -2.53968702E+00  7.16241802E+00
  41   41   41     F    9   --   5.71818492E+01  9.18602158E+00 -2.76552114E+00  7.13803871E+00
  42   42   42     F    9   --   5.80780462E+01  9.13290501E+00 -2.62004140E+00  7.15823088E+00
  43   43   43     F    9   --   6.04264734E+01  9.18243216E+00 -2.67789847E+00  7.15180479E+00
  44   44   44     F    9   --   6.07905255E+01  9.20956185E+00 -2.55086069E+00  7.16184848E+00
  45   45   45     F    9   --   5.79785446E+01  9.14660543E+00 -2.64752647E+00  7.15549691E+00
  46   46   46     F    9   --   6.21705606E+01  9.14130010E+00 -2.63717644E+00  7.14841996E+00
  47   47   47     F    9   --   6.05899372E+01  9.23105875E+00 -2.62238949E+00  7.15548864E+00
  48   48   48     Na   11  --   1.26156415E+02  1.06544847E+01  2.40996084E+00  6.66819710E+00
  49   49   49     Na   11  --   1.10199557E+02  1.06455325E+01  2.25951415E+00  6.69220514E+00
  50   50   50     Na   11  --   1.10202460E+02  1.06734043E+01  2.33729000E+00  6.70298720E+00
  51   51   51     Na   11  --   1.18171695E+02  1.07825318E+01  2.26651685E+00  6.68071882E+00
  52   52   52     Na   11  --   1.16329855E+02  1.08630535E+01  2.23979501E+00  6.68759358E+00
  53   53   53     Na   11  --   1.00846402E+02  1.07119277E+01  2.45599245E+00  6.72780083E+00
  54   54   54     Na   11  --   1.07655169E+02  1.06591662E+01  2.42907414E+00  6.71022524E+00
  55   55   55     Si   14  --   9.84388580E+01  1.35232226E+01  8.98162588E+00  3.58064963E+00
  56   56   56     Si   14  --   9.70435221E+01  1.33557464E+01  8.89571296E+00  3.56700248E+00
  57   57   57     Si   14  --   9.95024529E+01  1.36160101E+01  8.88706449E+00  3.56332940E+00
  58   58   58     Si   14  --   1.00002296E+02  1.37634673E+01  8.86554900E+00  3.55393915E+00
  59   59   59     Si   14  --   9.90623270E+01  1.34334402E+01  8.92020750E+00  3.57731675E+00
  60   60   60     Si   14  --   9.94265815E+01  1.34046666E+01  8.87529143E+00  3.55240538E+00
  61   61   61     K    19  --   1.72801934E+02  1.83153760E+01  2.72915814E+00  8.64231531E+00
  62   62   62     K    19  --   1.84983183E+02  1.83923128E+01  2.54475091E+00  8.61723699E+00
  63   63   63     K    19  --   1.73584423E+02  2.01549665E+01  2.60996659E+00  8.64307117E+00
------------------------------------------------------------------------------------------------
  Sum                            4.92543062E+03  5.91049343E+02 -4.33884040E-11  3.94000003E+02
```

critic2 took 58.3 s, reading the grids included, with 16 threads (AMD EPYC).

| Element | Valence | Mean N | Hirshfeld charge (e) | Bader charge (e) |
| --- | --- | --- | --- | --- |
| K | 9 | 8.634 | +0.366 | +0.904 |
| Na | 7 | 6.696 | +0.304 | +0.905 |
| Li | 3 | 2.779 | +0.221 | +0.907 |
| Si | 4 | 3.566 | +0.434 | +3.332 |
| O | 6 | 6.304 | -0.304 | -1.622 |
| F | 7 | 7.186 | -0.186 | -0.873 |

The nominal charges are oxidation states that were assumed with the composition, and not calculated, so they need not be this structure's. Against them the mean Bader charges are K +0.90 for +1 (90%), Na +0.90 for +1 (90%), Li +0.91 for +1 (91%), Si +3.33 for +4 (83%), O -1.62 for -2 (81%) and F -0.87 for -1 (87%).

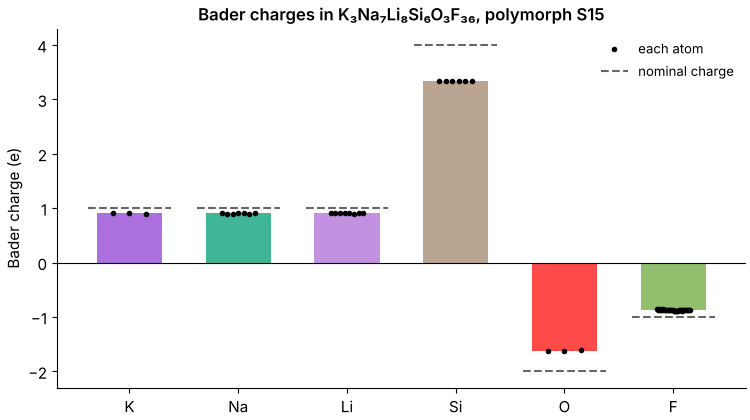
The Bader charge of each atom (dots) and each element's mean (bars), with the assumed nominal charges (dashed).

Neighbours are pairs with no third atom in the sphere that they span, and within 1.2 times either atom's nearest distance, with each distance scaled by the two covalent radii. A contact with under a fifth of the density of the densest one between the same elements is left out, as is one whose line dips twice. Along each pair's straight line the density of all electrons was interpolated, and its least value found. That lies close to the bond critical point of an unbent bond. It is low where closed shells touch, and higher where electrons are shared. Its place divides the distance into two radii.

| Pair | Distance (Å) | In the cell | Least density (e/Å³) | First radius (Å) | Second radius (Å) |
| --- | --- | --- | --- | --- | --- |
| Si2–O3 | 1.675 | 1 | 0.947 | 0.69 | 0.99 |
| Si1–O3 | 1.684 | 1 | 0.920 | 0.69 | 0.99 |
| Si4–O1 | 1.687 | 1 | 0.912 | 0.69 | 1.00 |
| Si3–O2 | 1.690 | 1 | 0.912 | 0.69 | 1.00 |
| Si5–O1 | 1.692 | 1 | 0.898 | 0.69 | 1.00 |
| Si6–O2 | 1.697 | 1 | 0.898 | 0.70 | 1.00 |
| Si5–F33 | 1.687 | 1 | 0.814 | 0.69 | 1.00 |
| Si6–F18 | 1.688 | 1 | 0.795 | 0.69 | 1.00 |
| Si2–F16 | 1.694 | 1 | 0.788 | 0.69 | 1.00 |
| Si2–F6 | 1.694 | 1 | 0.807 | 0.69 | 1.00 |
| Si1–F29 | 1.695 | 1 | 0.782 | 0.69 | 1.00 |
| Si6–F8 | 1.696 | 1 | 0.785 | 0.70 | 1.00 |
| Si3–F15 | 1.697 | 1 | 0.785 | 0.70 | 1.00 |
| Si1–F35 | 1.698 | 1 | 0.784 | 0.70 | 1.00 |
| Si6–F4 | 1.702 | 1 | 0.774 | 0.70 | 1.00 |
| Si4–F26 | 1.710 | 1 | 0.751 | 0.70 | 1.01 |
| Si5–F14 | 1.710 | 1 | 0.754 | 0.70 | 1.01 |
| Si1–F11 | 1.711 | 1 | 0.755 | 0.70 | 1.01 |
| Si4–F10 | 1.716 | 1 | 0.747 | 0.70 | 1.01 |
| Si4–F13 | 1.720 | 1 | 0.732 | 0.71 | 1.01 |
| Si3–F25 | 1.722 | 1 | 0.725 | 0.71 | 1.02 |
| Si4–F36 | 1.723 | 1 | 0.732 | 0.71 | 1.02 |
| Si3–F9 | 1.724 | 1 | 0.726 | 0.71 | 1.02 |
| Si5–F7 | 1.725 | 1 | 0.726 | 0.71 | 1.02 |
| Si2–F34 | 1.726 | 1 | 0.716 | 0.71 | 1.02 |
| Si6–F31 | 1.728 | 1 | 0.707 | 0.71 | 1.02 |
| Si3–F3 | 1.729 | 1 | 0.727 | 0.71 | 1.02 |
| Si4–F2 | 1.730 | 1 | 0.718 | 0.71 | 1.02 |
| Si3–F32 | 1.731 | 1 | 0.709 | 0.71 | 1.02 |
| Si5–F27 | 1.733 | 1 | 0.712 | 0.71 | 1.02 |
| Si1–F17 | 1.735 | 1 | 0.704 | 0.71 | 1.02 |
| Si2–F12 | 1.746 | 1 | 0.680 | 0.72 | 1.03 |
| Si5–F5 | 1.746 | 1 | 0.688 | 0.72 | 1.03 |
| Si6–F28 | 1.750 | 1 | 0.674 | 0.72 | 1.03 |
| Si1–F1 | 1.756 | 1 | 0.675 | 0.72 | 1.04 |
| Si2–F30 | 1.758 | 1 | 0.658 | 0.72 | 1.04 |
| Li3–O2 | 1.921 | 1 | 0.218 | 0.71 | 1.21 |
| Li1–O1 | 1.929 | 1 | 0.216 | 0.71 | 1.22 |
| Li6–F19 | 1.771 | 1 | 0.279 | 0.69 | 1.08 |
| Li6–F21 | 1.790 | 1 | 0.266 | 0.70 | 1.09 |
| Li7–F21 | 1.793 | 1 | 0.261 | 0.70 | 1.09 |
| Li5–F19 | 1.797 | 1 | 0.259 | 0.70 | 1.10 |
| Li8–F23 | 1.802 | 1 | 0.255 | 0.70 | 1.10 |
| Li1–F20 | 1.803 | 1 | 0.260 | 0.70 | 1.10 |
| Li2–F22 | 1.811 | 1 | 0.248 | 0.71 | 1.10 |
| Li3–F24 | 1.811 | 1 | 0.249 | 0.71 | 1.10 |
| Li6–F23 | 1.814 | 1 | 0.245 | 0.71 | 1.11 |
| Li1–F31 | 1.821 | 1 | 0.231 | 0.71 | 1.11 |
| Li4–F23 | 1.823 | 1 | 0.240 | 0.69 | 1.13 |
| Li5–F24 | 1.824 | 1 | 0.239 | 0.71 | 1.11 |
| Li7–F22 | 1.825 | 1 | 0.237 | 0.71 | 1.11 |
| Li4–F22 | 1.831 | 1 | 0.234 | 0.71 | 1.12 |
| Li2–F19 | 1.842 | 1 | 0.227 | 0.70 | 1.14 |
| Li7–F24 | 1.855 | 1 | 0.216 | 0.72 | 1.13 |
| Li4–F26 | 1.876 | 1 | 0.188 | 0.73 | 1.14 |
| Li5–F4 | 1.878 | 1 | 0.191 | 0.73 | 1.15 |
| Li4–F32 | 1.888 | 1 | 0.183 | 0.74 | 1.15 |
| Li8–F25 | 1.898 | 1 | 0.180 | 0.74 | 1.16 |
| Li3–F34 | 1.904 | 1 | 0.181 | 0.74 | 1.16 |
| Li8–F17 | 1.914 | 1 | 0.177 | 0.75 | 1.17 |
| Li3–F28 | 1.952 | 1 | 0.158 | 0.74 | 1.21 |
| Li8–F18 | 1.954 | 1 | 0.149 | 0.76 | 1.19 |
| Li7–F30 | 1.959 | 1 | 0.148 | 0.76 | 1.19 |
| Li5–F20 | 1.960 | 1 | 0.158 | 0.74 | 1.22 |
| Li2–F20 | 1.963 | 1 | 0.161 | 0.75 | 1.22 |
| Li6–F2 | 1.992 | 1 | 0.134 | 0.78 | 1.22 |
| Li1–F27 | 2.036 | 1 | 0.126 | 0.77 | 1.26 |
| Li2–F28 | 2.063 | 1 | 0.110 | 0.78 | 1.28 |
| Li8–F35 | 2.116 | 1 | 0.100 | 0.80 | 1.31 |
| Na2–F19 | 2.153 | 1 | 0.192 | 0.99 | 1.16 |
| Na3–F21 | 2.170 | 1 | 0.188 | 1.00 | 1.17 |
| Na6–F31 | 2.181 | 1 | 0.169 | 1.00 | 1.18 |
| Na3–F12 | 2.199 | 1 | 0.165 | 1.01 | 1.19 |
| Na2–F11 | 2.204 | 1 | 0.162 | 1.01 | 1.19 |
| Na4–F24 | 2.214 | 1 | 0.164 | 1.02 | 1.20 |
| Na5–F20 | 2.228 | 1 | 0.159 | 1.02 | 1.20 |
| Na5–F29 | 2.245 | 1 | 0.148 | 1.03 | 1.21 |
| Na4–F9 | 2.253 | 1 | 0.136 | 1.04 | 1.22 |
| Na6–F12 | 2.253 | 1 | 0.142 | 1.04 | 1.22 |
| Na2–F30 | 2.265 | 1 | 0.137 | 1.04 | 1.22 |
| Na1–F17 | 2.284 | 1 | 0.129 | 1.05 | 1.23 |
| Na3–F14 | 2.287 | 1 | 0.131 | 1.05 | 1.23 |
| Na4–F13 | 2.287 | 1 | 0.119 | 1.05 | 1.23 |
| Na4–F7 | 2.289 | 1 | 0.128 | 1.05 | 1.24 |
| Na6–F36 | 2.292 | 1 | 0.122 | 1.05 | 1.24 |
| Na6–F25 | 2.300 | 1 | 0.123 | 1.06 | 1.24 |
| Na3–F7 | 2.306 | 1 | 0.124 | 1.06 | 1.25 |
| Na7–F29 | 2.307 | 1 | 0.113 | 1.06 | 1.25 |
| Na7–F8 | 2.317 | 1 | 0.118 | 1.07 | 1.25 |
| Na7–F34 | 2.325 | 1 | 0.109 | 1.07 | 1.26 |
| Na5–F1 | 2.326 | 1 | 0.120 | 1.07 | 1.26 |
| Na2–F36 | 2.327 | 1 | 0.116 | 1.07 | 1.26 |
| Na1–F12 | 2.336 | 1 | 0.112 | 1.07 | 1.26 |
| Na7–F10 | 2.343 | 1 | 0.109 | 1.08 | 1.27 |
| Na3–F2 | 2.368 | 1 | 0.100 | 1.09 | 1.28 |
| Na5–F5 | 2.386 | 1 | 0.092 | 1.10 | 1.29 |
| Na1–F3 | 2.393 | 1 | 0.098 | 1.10 | 1.29 |
| Na4–F5 | 2.409 | 1 | 0.095 | 1.11 | 1.30 |
| Na6–F17 | 2.417 | 1 | 0.090 | 1.11 | 1.31 |
| Na5–F13 | 2.426 | 1 | 0.091 | 1.12 | 1.31 |
| Na1–F9 | 2.438 | 1 | 0.087 | 1.12 | 1.32 |
| Na7–F33 | 2.451 | 1 | 0.082 | 1.13 | 1.32 |
| Na1–F11 | 2.452 | 1 | 0.084 | 1.13 | 1.32 |
| Na1–F16 | 2.497 | 1 | 0.075 | 1.12 | 1.37 |
| Na7–F32 | 2.511 | 1 | 0.071 | 1.16 | 1.36 |
| Na3–F30 | 2.538 | 1 | 0.068 | 1.14 | 1.40 |
| Na6–F7 | 2.538 | 1 | 0.063 | 1.17 | 1.37 |
| Na4–F20 | 2.562 | 1 | 0.068 | 1.15 | 1.41 |
| Na2–F26 | 2.668 | 1 | 0.049 | 1.20 | 1.47 |
| Na5–F10 | 2.724 | 1 | 0.044 | 1.23 | 1.50 |
| Na6–O3 | 2.368 | 1 | 0.132 | 1.07 | 1.30 |
| Na2–O3 | 2.524 | 1 | 0.091 | 1.11 | 1.41 |
| Na7–O2 | 2.572 | 1 | 0.081 | 1.13 | 1.44 |
| K2–F22 | 2.540 | 1 | 0.154 | 1.32 | 1.22 |
| K3–F18 | 2.551 | 1 | 0.142 | 1.33 | 1.22 |
| K3–F21 | 2.552 | 1 | 0.151 | 1.33 | 1.22 |
| K2–F16 | 2.555 | 1 | 0.136 | 1.33 | 1.23 |
| K1–F16 | 2.599 | 1 | 0.129 | 1.35 | 1.25 |
| K1–F8 | 2.602 | 1 | 0.124 | 1.35 | 1.25 |
| K3–F23 | 2.604 | 1 | 0.134 | 1.35 | 1.25 |
| K3–F15 | 2.615 | 1 | 0.126 | 1.36 | 1.26 |
| K1–F11 | 2.623 | 1 | 0.119 | 1.36 | 1.26 |
| K3–F3 | 2.686 | 1 | 0.104 | 1.40 | 1.29 |
| K2–F1 | 2.690 | 1 | 0.098 | 1.40 | 1.29 |
| K3–F14 | 2.695 | 1 | 0.097 | 1.40 | 1.29 |
| K2–F35 | 2.730 | 1 | 0.087 | 1.42 | 1.31 |
| K1–F6 | 2.747 | 1 | 0.092 | 1.43 | 1.32 |
| K3–F10 | 2.771 | 1 | 0.083 | 1.44 | 1.33 |
| K2–F33 | 2.775 | 1 | 0.084 | 1.44 | 1.33 |
| K2–F27 | 2.814 | 1 | 0.076 | 1.46 | 1.35 |
| K1–F15 | 2.829 | 1 | 0.069 | 1.47 | 1.36 |
| K2–F3 | 2.837 | 1 | 0.073 | 1.48 | 1.36 |
| K1–F34 | 2.838 | 1 | 0.074 | 1.48 | 1.36 |
| K1–F33 | 2.857 | 1 | 0.070 | 1.49 | 1.37 |
| K1–F29 | 2.906 | 1 | 0.063 | 1.51 | 1.39 |
| K2–F5 | 2.931 | 1 | 0.060 | 1.52 | 1.41 |
| K1–F1 | 3.061 | 1 | 0.046 | 1.56 | 1.50 |
| K1–F5 | 3.091 | 1 | 0.042 | 1.58 | 1.51 |
| K3–F8 | 3.108 | 1 | 0.042 | 1.59 | 1.52 |
| K3–F32 | 3.147 | 1 | 0.038 | 1.60 | 1.54 |
| K1–F14 | 3.167 | 1 | 0.036 | 1.62 | 1.55 |
| K2–F25 | 3.180 | 1 | 0.033 | 1.62 | 1.56 |
| Li2–Li5 | 2.495 | 1 | 0.085 | 0.95 | 1.55 |
| Li1–Li2 | 2.656 | 1 | 0.060 | 1.67 | 0.98 |
| Na5–Li1 | 2.781 | 1 | 0.050 | 1.33 | 1.45 |
| Na4–Li5 | 2.835 | 1 | 0.048 | 1.33 | 1.50 |
| K3–Li6 | 2.937 | 1 | 0.047 | 1.70 | 1.23 |
| K1–K3 | 3.392 | 1 | 0.025 | 1.70 | 1.70 |
| Na4–Na5 | 3.162 | 1 | 0.024 | 1.55 | 1.61 |
| K3–Na3 | 3.298 | 1 | 0.027 | 1.81 | 1.48 |
| K2–Na1 | 3.533 | 1 | 0.015 | 1.98 | 1.55 |
| K1–Na5 | 3.654 | 1 | 0.015 | 1.97 | 1.68 |

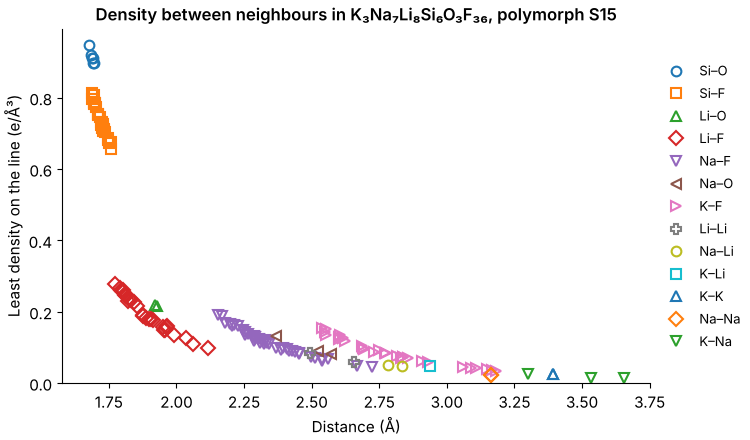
The least electron density on the straight line between each pair of neighbours, against their distance.

This is the density in e/Å³ along the densest contact of each pair of elements, against the share of the way from the first atom to the second.

| Share | Si–O, 1.68 Å | Si–F, 1.69 Å | Li–O, 1.92 Å | Li–F, 1.77 Å | Na–F, 2.15 Å | Na–O, 2.37 Å | K–F, 2.54 Å | Li–Li, 2.49 Å | Na–Li, 2.78 Å | K–Li, 2.94 Å | K–K, 3.39 Å | Na–Na, 3.16 Å | K–Na, 3.30 Å |
| --- | --- | --- | --- | --- | --- | --- | --- | --- | --- | --- | --- | --- | --- |
| 0.15 | 32.6 | 31.9 | 4.26 | 5.37 | 13.6 | 10.8 | 5.4 | 1.82 | 6.73 | 4.39 | 3.76 | 4.31 | 3.89 |
| 0.20 | 12.9 | 12.6 | 1.67 | 2.23 | 6.07 | 4.33 | 3.74 | 0.578 | 2.26 | 2.96 | 2.11 | 1.24 | 2.27 |
| 0.25 | 4.94 | 4.74 | 0.702 | 0.986 | 2.6 | 1.7 | 2.48 | 0.213 | 0.763 | 1.62 | 0.956 | 0.371 | 1.06 |
| 0.30 | 2.08 | 1.94 | 0.344 | 0.489 | 1.12 | 0.685 | 1.42 | 0.111 | 0.274 | 0.788 | 0.4 | 0.122 | 0.456 |
| 0.35 | 1.17 | 1.04 | 0.228 | 0.309 | 0.51 | 0.299 | 0.755 | 0.0873 | 0.114 | 0.367 | 0.164 | 0.0494 | 0.192 |
| 0.40 | 0.952 | 0.82 | 0.227 | 0.282 | 0.268 | 0.162 | 0.397 | 0.0855 | 0.0635 | 0.174 | 0.0696 | 0.0298 | 0.0861 |
| 0.45 | 0.997 | 0.857 | 0.29 | 0.347 | 0.195 | 0.132 | 0.224 | 0.0879 | 0.0511 | 0.0913 | 0.034 | 0.0249 | 0.0451 |
| 0.50 | 1.17 | 1.02 | 0.412 | 0.493 | 0.215 | 0.162 | 0.159 | 0.0895 | 0.0505 | 0.0589 | 0.0252 | 0.0242 | 0.0308 |
| 0.55 | 1.45 | 1.32 | 0.61 | 0.751 | 0.313 | 0.244 | 0.168 | 0.089 | 0.0531 | 0.0486 | 0.0344 | 0.0256 | 0.027 |
| 0.60 | 1.86 | 1.8 | 0.932 | 1.18 | 0.512 | 0.395 | 0.249 | 0.0873 | 0.0566 | 0.0474 | 0.0703 | 0.031 | 0.0295 |
| 0.65 | 2.45 | 2.54 | 1.45 | 1.89 | 0.891 | 0.668 | 0.436 | 0.0895 | 0.0611 | 0.0508 | 0.165 | 0.0506 | 0.043 |
| 0.70 | 3.27 | 3.69 | 2.24 | 3.04 | 1.6 | 1.17 | 0.836 | 0.113 | 0.074 | 0.0611 | 0.402 | 0.122 | 0.0959 |
| 0.75 | 4.37 | 5.43 | 3.45 | 4.86 | 2.88 | 2.04 | 1.68 | 0.215 | 0.128 | 0.1 | 0.957 | 0.37 | 0.289 |
| 0.80 | 5.7 | 7.85 | 5.12 | 7.56 | 5.15 | 3.51 | 3.38 | 0.579 | 0.351 | 0.272 | 2.11 | 1.24 | 1 |
| 0.85 | 7.73 | 11 | 7.22 | 11.1 | 8.72 | 5.68 | 6.63 | 1.82 | 1.21 | 0.979 | 3.76 | 4.3 | 3.66 |

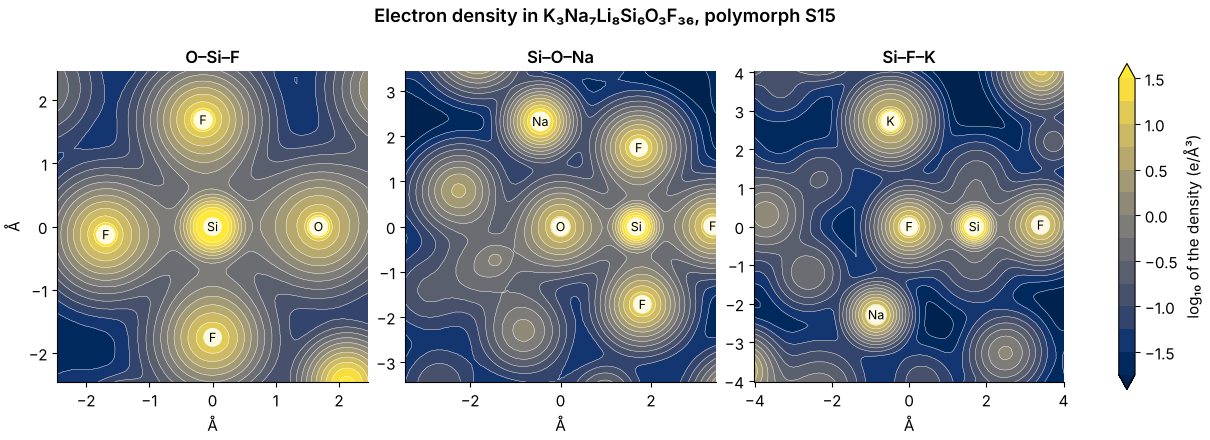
The density of all electrons in planes through O–Si–F, Si–O–Na and Si–F–K, with contours a quarter of a decade apart. Atoms within 0.35 Å of a plane are labelled.

The electron localisation function, ELF, is near 1 where electrons pair, 0.5 in a uniform gas, and near 0 between closed shells. It was found from the smooth valence orbitals on a grid of 48×64×70 points, so it is only qualitative near a nucleus, and means nothing inside the cores. These are its values along the same lines.

| Share | Si–O | Si–F | Li–O | Li–F | Na–F | Na–O | K–F | Li–Li | Na–Li | K–Li | K–K | Na–Na | K–Na |
| --- | --- | --- | --- | --- | --- | --- | --- | --- | --- | --- | --- | --- | --- |
| 0.25 | 0.33 | 0.21 | 0.58 | 0.61 | 0.29 | 0.33 | 0.87 | 0.10 | 0.34 | 0.87 | 0.85 | 0.28 | 0.85 |
| 0.30 | 0.53 | 0.39 | 0.13 | 0.19 | 0.32 | 0.28 | 0.86 | 0.02 | 0.16 | 0.82 | 0.77 | 0.07 | 0.74 |
| 0.35 | 0.69 | 0.56 | 0.02 | 0.02 | 0.19 | 0.11 | 0.77 | 0.02 | 0.03 | 0.63 | 0.53 | 0.01 | 0.45 |
| 0.40 | 0.79 | 0.69 | 0.08 | 0.06 | 0.05 | 0.02 | 0.49 | 0.03 | 0.01 | 0.26 | 0.16 | 0.01 | 0.11 |
| 0.45 | 0.83 | 0.76 | 0.30 | 0.22 | 0.02 | 0.02 | 0.14 | 0.04 | 0.01 | 0.06 | 0.01 | 0.01 | 0.02 |
| 0.50 | 0.85 | 0.80 | 0.61 | 0.48 | 0.09 | 0.16 | 0.04 | 0.04 | 0.02 | 0.02 | 0.01 | 0.01 | 0.01 |
| 0.55 | 0.86 | 0.82 | 0.80 | 0.70 | 0.34 | 0.47 | 0.06 | 0.03 | 0.03 | 0.01 | 0.02 | 0.01 | 0.01 |
| 0.60 | 0.86 | 0.83 | 0.85 | 0.81 | 0.64 | 0.72 | 0.25 | 0.02 | 0.03 | 0.01 | 0.17 | 0.01 | 0.00 |
| 0.65 | 0.85 | 0.83 | 0.87 | 0.84 | 0.78 | 0.82 | 0.57 | 0.02 | 0.02 | 0.01 | 0.53 | 0.01 | 0.01 |
| 0.70 | 0.82 | 0.82 | 0.87 | 0.84 | 0.83 | 0.86 | 0.76 | 0.01 | 0.01 | 0.01 | 0.76 | 0.06 | 0.04 |
| 0.75 | 0.76 | 0.77 | 0.85 | 0.82 | 0.84 | 0.87 | 0.83 | 0.10 | 0.01 | 0.02 | 0.85 | 0.27 | 0.21 |

| Pair | Mean ELF where the density is least |
| --- | --- |
| Si–O | 0.80 |
| Si–F | 0.69 |
| Li–O | 0.03 |
| Li–F | 0.02 |
| Na–F | 0.01 |
| Na–O | 0.02 |
| K–F | 0.02 |
| Li–Li | 0.02 |
| Na–Li | 0.02 |
| K–Li | 0.01 |
| K–K | 0.01 |
| Na–Na | 0.01 |
| K–Na | 0.01 |

Only the outer shell of Si counts in this ELF, which raises it beside that element even where a bond is ionic. A high value there doesn't show covalent bonding.

Its maxima above 0.6 that lie over 0.45 Å from every nucleus mark bonding pairs, lone pairs, or the closed outer shell of an anion or a cation. One this close to a heavy atom can lie inside its core. In a void with almost no density the function is unreliable. Those over 0.5 Å beyond the nearest atom's covalent radius aren't listed. This is the highest beside each site.

| Nearest site | ELF | Fractional position | Distance (Å) | Next nearest | Its distance (Å) |
| --- | --- | --- | --- | --- | --- |
| K2 | 0.97 | 0.604 0.797 0.900 | 1.72 | F5 | 2.09 |
| Li8 | 0.96 | 0.354 0.844 0.671 | 1.67 | F17 | 1.82 |
| Li7 | 0.91 | 0.604 0.938 0.929 | 1.70 | F21 | 1.82 |
| K3 | 0.88 | 0.438 0.062 0.714 | 0.70 | F3 | 2.18 |
| K1 | 0.88 | 0.438 0.312 0.529 | 0.69 | F8 | 2.15 |
| O2 | 0.88 | 0.875 0.047 0.429 | 0.63 | Li3 | 1.29 |
| O3 | 0.87 | 0.000 0.500 0.386 | 0.61 | Si2 | 1.91 |
| O1 | 0.87 | 0.062 0.594 0.014 | 0.64 | Li1 | 1.31 |
| F34 | 0.86 | 0.896 0.312 0.500 | 0.56 | Na7 | 1.93 |
| F10 | 0.86 | 0.271 0.312 0.843 | 0.54 | Si4 | 1.98 |
| F16 | 0.86 | 0.750 0.562 0.571 | 0.55 | Si2 | 1.95 |
| F4 | 0.86 | 0.375 0.000 0.386 | 0.53 | Si6 | 1.91 |
| F11 | 0.86 | 0.375 0.469 0.486 | 0.55 | Si1 | 1.95 |
| F30 | 0.86 | 0.917 0.281 0.229 | 0.59 | Na2 | 1.68 |
| F29 | 0.86 | 0.083 0.422 0.614 | 0.58 | Na7 | 1.88 |
| F6 | 0.86 | 0.521 0.328 0.300 | 0.58 | Si2 | 1.95 |
| F33 | 0.86 | 0.896 0.547 0.771 | 0.55 | Si5 | 1.97 |
| F27 | 0.86 | 0.833 0.766 0.986 | 0.57 | Si5 | 2.04 |
| F35 | 0.86 | 0.104 0.719 0.743 | 0.56 | Si1 | 1.96 |
| F8 | 0.86 | 0.250 0.203 0.500 | 0.56 | Si6 | 1.96 |
| F26 | 0.86 | 0.958 0.312 0.014 | 0.55 | Si4 | 1.97 |
| F25 | 0.86 | 0.854 0.781 0.543 | 0.58 | Si3 | 2.03 |
| F13 | 0.86 | 0.417 0.562 0.071 | 0.54 | Si4 | 2.02 |
| F28 | 0.86 | 0.083 0.078 0.271 | 0.55 | Li2 | 1.95 |
| F3 | 0.86 | 0.562 0.938 0.629 | 0.56 | Si3 | 1.97 |
| F18 | 0.86 | 0.292 0.953 0.529 | 0.54 | Si6 | 1.96 |
| F15 | 0.86 | 0.562 0.062 0.500 | 0.53 | Si3 | 2.00 |
| F31 | 0.86 | 0.021 0.797 0.314 | 0.55 | Na6 | 1.71 |
| F7 | 0.86 | 0.812 0.625 0.143 | 0.55 | Si5 | 1.98 |
| F17 | 0.86 | 0.292 0.703 0.500 | 0.53 | Na1 | 1.78 |
| F2 | 0.86 | 0.417 0.359 0.057 | 0.56 | Na3 | 1.85 |
| F5 | 0.86 | 0.604 0.625 0.871 | 0.54 | Si5 | 1.95 |
| F12 | 0.85 | 0.750 0.547 0.314 | 0.54 | Na6 | 1.74 |
| F36 | 0.85 | 0.125 0.562 0.214 | 0.56 | Na6 | 1.86 |
| F14 | 0.85 | 0.750 0.328 0.843 | 0.56 | Si5 | 2.05 |
| F1 | 0.85 | 0.417 0.688 0.671 | 0.55 | Si1 | 2.01 |
| F32 | 0.85 | 0.875 0.141 0.714 | 0.57 | Na7 | 2.00 |
| F9 | 0.85 | 0.604 0.781 0.371 | 0.55 | Na1 | 1.91 |
| F19 | 0.84 | 0.250 0.172 0.157 | 0.55 | Na2 | 1.65 |
| F21 | 0.84 | 0.625 0.094 0.986 | 0.57 | Li7 | 1.26 |
| F22 | 0.84 | 0.917 0.031 0.943 | 0.55 | Li4 | 1.28 |
| F20 | 0.84 | 0.271 0.812 0.000 | 0.55 | Na5 | 1.89 |
| F24 | 0.84 | 0.646 0.938 0.157 | 0.53 | Na4 | 1.76 |
| F23 | 0.84 | 0.229 0.031 0.871 | 0.57 | Li6 | 1.33 |
| Na1 | 0.80 | 0.312 0.703 0.357 | 1.70 | F17 | 1.85 |

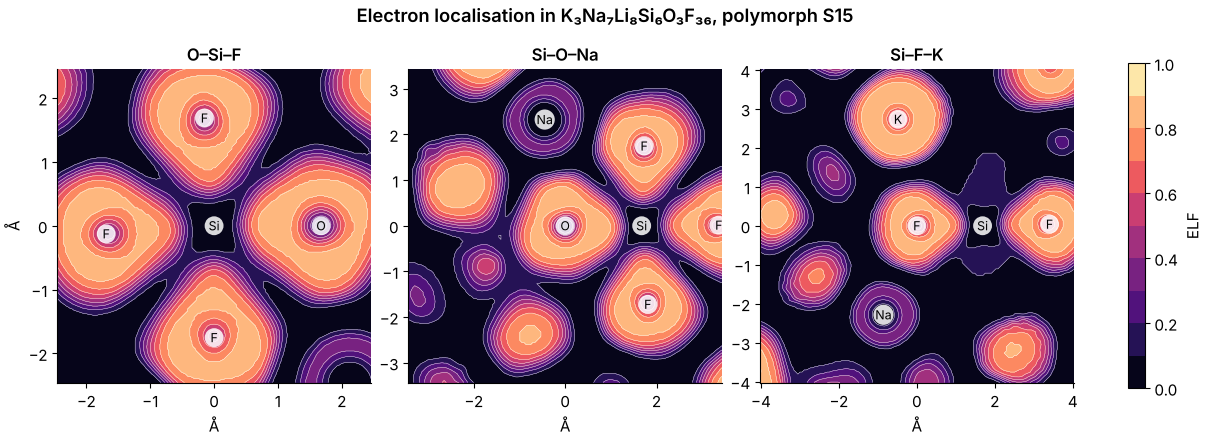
The electron localisation function of the valence electrons in planes through O–Si–F, Si–O–Na and Si–F–K. Atoms within 0.35 Å of a plane are labelled, and values inside their cores mean nothing. Any specks or ragged edges where the density is low are numerical noise.

VASP averages an electron's electrostatic energy in the smooth density over a small sphere round each nucleus. Between atoms of one element, a lower energy tends to bind the core electrons more tightly. It isn't a core level, which also feels exchange and correlation, and the true shape of the atom's own shells inside its sphere. So calculated core levels can split by more or less. These are VASP's values in eV, with the atoms in order of atomic number.

```
 average (electrostatic) potential at core
       1 -41.7254       2 -41.4666       3 -41.5577       4 -41.2734       5 -41.1747
       6 -40.8031       7 -41.0046       8 -41.5381       9-121.3669      10-121.1061
      11-121.0481      12-119.9981      13-120.6157      14-120.1782      15-120.1085
      16-120.4309      17-119.8405      18-120.6398      19-120.2606      20-120.4144
      21-120.5310      22-120.3715      23-120.6961      24-120.6167      25-120.6147
      26-120.2348      27-120.3869      28-120.6072      29-120.3033      30-118.8470
      31-119.1068      32-118.6329      33-118.8799      34-118.7900      35-119.1852
      36-120.6335      37-120.7526      38-120.5196      39-120.4384      40-120.4643
      41-120.6812      42-120.6780      43-120.4524      44-120.3789      45-120.6953
      46-120.2480      47-120.5332      48 -51.0008      49 -50.2293      50 -50.5076
      51 -50.5641      52 -50.7254      53 -50.2837      54 -50.5602      55 -90.7859
      56 -90.8854      57 -90.8577      58 -91.0954      59 -91.0357      60 -90.7860
      61 -83.2405      62 -82.8476      63 -82.8096
```

| Site | Energy at the core (eV) | Below the element's mean (eV) | Madelung potential of the Bader charges (V) | Of the nominal charges (V) |
| --- | --- | --- | --- | --- |
| K1 | -83.240 | +0.27 | -8.64 | -9.60 |
| K2 | -82.848 | -0.12 | -9.42 | -10.60 |
| K3 | -82.810 | -0.16 | -9.05 | -10.19 |
| Na1 | -51.001 | +0.45 | -9.83 | -10.85 |
| Na2 | -50.229 | -0.32 | -10.34 | -11.70 |
| Na3 | -50.508 | -0.05 | -10.00 | -11.17 |
| Na4 | -50.564 | +0.01 | -10.33 | -11.60 |
| Na5 | -50.725 | +0.17 | -9.58 | -10.78 |
| Na6 | -50.284 | -0.27 | -10.10 | -11.42 |
| Na7 | -50.560 | +0.01 | -10.02 | -11.22 |
| Li1 | -41.725 | +0.41 | -11.21 | -12.65 |
| Li2 | -41.467 | +0.15 | -12.66 | -14.30 |
| Li3 | -41.558 | +0.24 | -11.79 | -13.33 |
| Li4 | -41.273 | -0.04 | -12.88 | -14.48 |
| Li5 | -41.175 | -0.14 | -12.90 | -14.60 |
| Li6 | -40.803 | -0.51 | -13.12 | -14.89 |
| Li7 | -41.005 | -0.31 | -13.19 | -14.97 |
| Li8 | -41.538 | +0.22 | -12.37 | -13.77 |
| Si1 | -90.786 | -0.12 | -35.89 | -42.84 |
| Si2 | -90.885 | -0.02 | -35.82 | -42.72 |
| Si3 | -90.858 | -0.05 | -35.82 | -42.61 |
| Si4 | -91.095 | +0.19 | -35.60 | -42.26 |
| Si5 | -91.036 | +0.13 | -35.45 | -42.14 |
| Si6 | -90.786 | -0.12 | -36.01 | -42.76 |
| O1 | -121.367 | +0.19 | +26.59 | +32.35 |
| O2 | -121.106 | -0.07 | +26.13 | +31.78 |
| O3 | -121.048 | -0.13 | +25.60 | +31.36 |
| F1 | -119.998 | -0.19 | +11.76 | +13.84 |
| F2 | -120.616 | +0.43 | +12.75 | +15.03 |
| F3 | -120.178 | -0.01 | +11.91 | +14.14 |
| F4 | -120.109 | -0.08 | +12.33 | +14.54 |
| F5 | -120.431 | +0.24 | +12.41 | +14.65 |
| F6 | -119.841 | -0.35 | +11.64 | +13.81 |
| F7 | -120.640 | +0.45 | +12.92 | +15.20 |
| F8 | -120.261 | +0.07 | +12.27 | +14.45 |
| F9 | -120.414 | +0.23 | +12.40 | +14.57 |
| F10 | -120.531 | +0.34 | +12.67 | +14.89 |
| F11 | -120.371 | +0.18 | +12.41 | +14.52 |
| F12 | -120.696 | +0.51 | +12.81 | +14.96 |
| F13 | -120.617 | +0.43 | +12.76 | +14.97 |
| F14 | -120.615 | +0.43 | +13.00 | +15.38 |
| F15 | -120.235 | +0.05 | +12.14 | +14.32 |
| F16 | -120.387 | +0.20 | +12.54 | +14.74 |
| F17 | -120.607 | +0.42 | +12.72 | +14.76 |
| F18 | -120.303 | +0.12 | +12.69 | +14.97 |
| F19 | -118.847 | -1.34 | +9.54 | +10.36 |
| F20 | -119.107 | -1.08 | +9.81 | +10.64 |
| F21 | -118.633 | -1.56 | +8.81 | +9.67 |
| F22 | -118.880 | -1.31 | +9.17 | +9.90 |
| F23 | -118.790 | -1.40 | +9.44 | +10.33 |
| F24 | -119.185 | -1.00 | +9.86 | +10.71 |
| F25 | -120.633 | +0.45 | +13.44 | +15.69 |
| F26 | -120.753 | +0.56 | +13.21 | +15.47 |
| F27 | -120.520 | +0.33 | +12.72 | +14.74 |
| F28 | -120.438 | +0.25 | +12.76 | +14.67 |
| F29 | -120.464 | +0.28 | +12.78 | +15.01 |
| F30 | -120.681 | +0.49 | +12.93 | +14.89 |
| F31 | -120.678 | +0.49 | +13.55 | +15.84 |
| F32 | -120.452 | +0.26 | +12.83 | +14.97 |
| F33 | -120.379 | +0.19 | +12.61 | +14.89 |
| F34 | -120.695 | +0.51 | +13.28 | +15.40 |
| F35 | -120.248 | +0.06 | +12.43 | +14.51 |
| F36 | -120.533 | +0.35 | +12.82 | +15.02 |

The Madelung potentials are Ewald sums over point charges at the other nuclei. A higher one binds electrons more tightly, but it leaves out the atom's own charge and the shapes of its neighbours, so it need not follow small shifts. Their energy, E = ½ Σ qV, is -11.12 eV per atom with the Bader charges and -15.40 with the nominal ones.

## Thermal expansion and heat capacity of polymorph S15

The phonons here are calculated in the learned interatomic potential that was used for the structure search.

A harmonic crystal doesn't expand. A real one does because its frequencies change with strain, so that straining it can lower the phonons' free energy at the cost of some elastic energy. Two routes are taken. The first expands to first order about the static structure, which gives every direction. The second finds the least of the free energy over several volumes, which also gives the bulk modulus against temperature, but it keeps the static shape of the cell at each volume. Neither includes the change of frequency that the phonons' own amplitudes bring.

### Polymorph S15

The structure (P1, 63 atoms) was taken from DFT and relaxed again in the learned potential, since phonons need a structure at rest in the forces that are used. Its volume went from 11.585 to 11.750 Å³ per atom, a change of 1.4%, and the furthest that an atom moved within the cell was 0.112 Å. The conventional cell is then a = 7.472, b = 10.457 and c = 10.896 Å, with α = 118.0°, β = 96.8° and γ = 93.3°.

The force constants come from moving each of the 63 atoms of the primitive cell by ±0.02 Å along three axes, in a supercell of 3402 atoms whose shortest repeat is 36.7 Å. On a mesh of 8×6×6 wave vectors, which avoids Γ, the frequencies reach 31.09 THz and average 10.63 THz. As interpolated, the lowest is imaginary, at 0.43i THz, and the 0.05% of the modes that are imaginary or under 0.1 THz are left out of every sum.

The softest interpolated modes were calculated again in supercells that hold their wave vectors, which are given in the conventional cell's reciprocal axes.

| q | Atoms in the supercell | Lowest mode as interpolated (THz) | Calculated directly (THz) |
| --- | --- | --- | --- |
| (1/2, 0, 0) | 126 | 0.53i | 0.44i |

The mesh's modes are spread as follows, per atom of the crystal. Each mode is divided among the elements by their shares of its kinetic energy.

| Frequency (THz) | All | Li | O | F | Na | Si | K |
| --- | --- | --- | --- | --- | --- | --- | --- |
| 0.00 to 1.04 | 0.0216 | 0.0005 | 0.0012 | 0.0126 | 0.0038 | 0.0020 | 0.0015 |
| 1.04 to 2.07 | 0.1336 | 0.0033 | 0.0049 | 0.0816 | 0.0178 | 0.0106 | 0.0155 |
| 2.07 to 3.11 | 0.2035 | 0.0050 | 0.0055 | 0.1162 | 0.0315 | 0.0133 | 0.0320 |
| 3.11 to 4.15 | 0.2106 | 0.0081 | 0.0056 | 0.1063 | 0.0438 | 0.0091 | 0.0378 |
| 4.15 to 5.18 | 0.2137 | 0.0117 | 0.0036 | 0.0896 | 0.0775 | 0.0055 | 0.0259 |
| 5.18 to 6.22 | 0.1817 | 0.0133 | 0.0017 | 0.0811 | 0.0649 | 0.0042 | 0.0166 |
| 6.22 to 7.26 | 0.1722 | 0.0160 | 0.0011 | 0.1103 | 0.0307 | 0.0053 | 0.0087 |
| 7.26 to 8.29 | 0.1567 | 0.0270 | 0.0022 | 0.0956 | 0.0251 | 0.0042 | 0.0025 |
| 8.29 to 9.33 | 0.2059 | 0.0248 | 0.0080 | 0.1490 | 0.0200 | 0.0031 | 0.0010 |
| 9.33 to 10.37 | 0.0710 | 0.0108 | 0.0019 | 0.0485 | 0.0081 | 0.0013 | 0.0003 |
| 10.37 to 11.40 | 0.1520 | 0.0288 | 0.0010 | 0.1127 | 0.0041 | 0.0051 | 0.0002 |
| 11.40 to 12.44 | 0.1013 | 0.0143 | 0.0007 | 0.0834 | 0.0015 | 0.0013 | 0.0001 |
| 12.44 to 13.47 | 0.1108 | 0.0252 | 0.0041 | 0.0760 | 0.0004 | 0.0049 | 0.0001 |
| 13.47 to 14.51 | 0.2180 | 0.0273 | 0.0091 | 0.1675 | 0.0010 | 0.0131 | 0.0001 |
| 14.51 to 15.55 | 0.1788 | 0.0351 | 0.0060 | 0.1260 | 0.0008 | 0.0107 | 0.0001 |
| 15.55 to 16.58 | 0.1239 | 0.0235 | 0.0232 | 0.0615 | 0.0005 | 0.0151 | 0.0001 |
| 16.58 to 17.62 | 0.0913 | 0.0449 | 0.0106 | 0.0312 | 0.0003 | 0.0043 | 0.0001 |
| 17.62 to 18.66 | 0.0626 | 0.0242 | 0.0048 | 0.0290 | 0.0002 | 0.0043 | 0.0000 |
| 18.66 to 19.69 | 0.0847 | 0.0213 | 0.0062 | 0.0454 | 0.0002 | 0.0116 | 0.0000 |
| 19.69 to 20.73 | 0.0347 | 0.0086 | 0.0004 | 0.0130 | 0.0001 | 0.0125 | 0.0000 |
| 20.73 to 21.77 | 0.0788 | 0.0024 | 0.0004 | 0.0289 | 0.0002 | 0.0469 | 0.0000 |
| 21.77 to 22.80 | 0.0540 | 0.0019 | 0.0004 | 0.0185 | 0.0002 | 0.0330 | 0.0000 |
| 22.80 to 23.84 | 0.0590 | 0.0017 | 0.0011 | 0.0187 | 0.0002 | 0.0372 | 0.0000 |
| 23.84 to 24.88 | 0.0304 | 0.0009 | 0.0011 | 0.0089 | 0.0001 | 0.0194 | 0.0000 |
| 29.02 to 30.06 | 0.0183 | 0.0001 | 0.0146 | 0.0009 | 0.0000 | 0.0027 | 0.0000 |
| 30.06 to 31.10 | 0.0293 | 0.0001 | 0.0234 | 0.0011 | 0.0000 | 0.0047 | 0.0000 |

#### Heat capacity and entropy

With x = hν/kT, a mode adds k·x²eˣ/(eˣ − 1)² to the heat capacity, k[x/(eˣ − 1) − ln(1 − e⁻ˣ)] to the entropy, and hν/2 + kT ln(1 − e⁻ˣ) to the free energy. These are averaged over the mesh, and given per atom. The mean square frequency is 156.20 THz², which corresponds to a Debye temperature of (h/k)·√(5⟨ν²⟩/3) = 774 K.

| T (K) | Free energy (meV) | Energy (meV) | Entropy (k) | Cv (k) | Cv (J/(g K)) |
| --- | --- | --- | --- | --- | --- |
| 0 | 65.93 | 65.93 | 0.0000 | 0.0000 | 0.0000 |
| 30 | 65.87 | 66.09 | 0.0852 | 0.1869 | 0.0793 |
| 40 | 65.76 | 66.30 | 0.1555 | 0.3088 | 0.1310 |
| 50 | 65.59 | 66.62 | 0.2379 | 0.4339 | 0.1842 |
| 75 | 64.83 | 67.88 | 0.4714 | 0.7342 | 0.3116 |
| 100 | 63.55 | 69.76 | 0.7207 | 1.0077 | 0.4277 |
| 125 | 61.73 | 72.20 | 0.9726 | 1.2549 | 0.5326 |
| 150 | 59.36 | 75.15 | 1.2213 | 1.4755 | 0.6262 |
| 200 | 53.06 | 82.32 | 1.6978 | 1.8371 | 0.7797 |
| 250 | 44.79 | 90.85 | 2.1380 | 2.1042 | 0.8931 |
| 300 | 34.69 | 100.35 | 2.5398 | 2.2987 | 0.9756 |
| 350 | 22.95 | 110.58 | 2.9054 | 2.4411 | 1.0360 |
| 400 | 9.70 | 121.34 | 3.2386 | 2.5468 | 1.0809 |
| 450 | −4.92 | 132.49 | 3.5434 | 2.6265 | 1.1147 |
| 500 | −20.80 | 143.94 | 3.8234 | 2.6878 | 1.1407 |
| 600 | −55.94 | 167.50 | 4.3216 | 2.7734 | 1.1771 |
| 700 | −95.09 | 191.66 | 4.7536 | 2.8287 | 1.2005 |
| 800 | −137.72 | 216.20 | 5.1339 | 2.8662 | 1.2164 |
| 900 | −183.45 | 241.02 | 5.4731 | 2.8926 | 1.2277 |
| 1000 | −231.95 | 266.04 | 5.7789 | 2.9120 | 1.2359 |

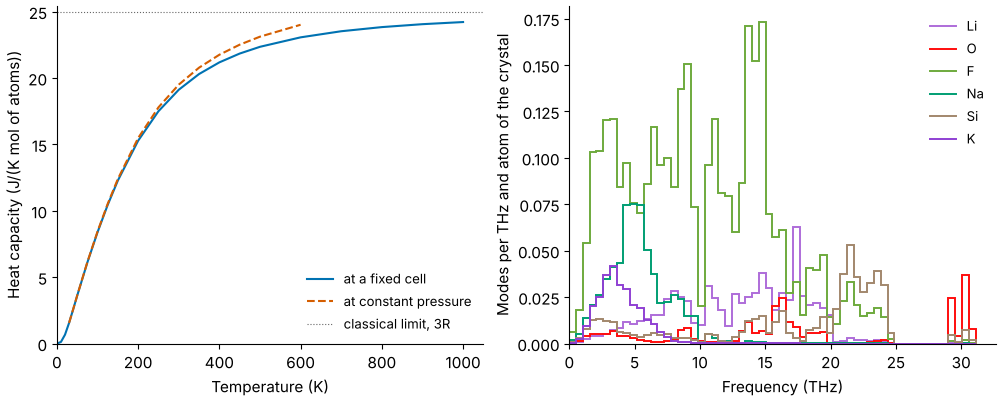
The lattice's heat capacity in S15 (left), and the density of the phonons from which it comes, divided among the elements by their shares of each mode's kinetic energy (right). The curve at constant pressure ends before the strain from warming passes 1.7% in the mean or 3% in one direction.

#### Stiffness

The cell was strained by ±0.6% in each of the six Voigt directions, with shears as engineering strains, and its atoms were relaxed each time. x, y and z are the Cartesian axes in which the conventional cell's unit vectors are a = (1.000, 0.000, 0.000), b = (−0.058, 0.998, 0.000), c = (−0.119, −0.477, 0.871). Stresses are in GPa, and positive in tension.

| Strain | xx | yy | zz | yz | xz | xy | Energy (meV/atom) | Largest shift (Å) |
| --- | --- | --- | --- | --- | --- | --- | --- | --- |
| +xx | 0.330 | 0.140 | 0.132 | 0.004 | 0.016 | 0.017 | 0.073 | 0.027 |
| −xx | −0.349 | −0.148 | −0.141 | −0.006 | −0.014 | −0.014 | 0.080 | 0.027 |
| +yy | 0.140 | 0.428 | 0.142 | 0.011 | −0.021 | −0.002 | 0.098 | 0.020 |
| −yy | −0.150 | −0.447 | −0.146 | −0.012 | 0.023 | 0.002 | 0.101 | 0.019 |
| +zz | 0.133 | 0.141 | 0.365 | 0.015 | −0.013 | 0.026 | 0.085 | 0.036 |
| −zz | −0.140 | −0.148 | −0.376 | −0.015 | 0.017 | −0.024 | 0.082 | 0.041 |
| +yz | 0.004 | 0.011 | 0.014 | 0.116 | 0.009 | −0.007 | 0.029 | 0.016 |
| −yz | −0.007 | −0.012 | −0.016 | −0.117 | −0.009 | 0.008 | 0.029 | 0.016 |
| +xz | 0.013 | −0.022 | −0.012 | 0.009 | 0.094 | −0.007 | 0.024 | 0.023 |
| −xz | −0.017 | 0.021 | 0.017 | −0.010 | −0.090 | 0.008 | 0.024 | 0.027 |
| +xy | 0.013 | −0.003 | 0.024 | −0.008 | −0.007 | 0.104 | 0.023 | 0.016 |
| −xy | −0.017 | 0.001 | −0.026 | 0.007 | 0.007 | −0.104 | 0.026 | 0.016 |

Each column of the stiffness is the difference between two such stresses over 0.012. So C₁₁ = (0.330 − (−0.349))/0.012 = 56.6 GPa. Making the matrix symmetric and giving it the relaxed structure's symmetry changes no entry by more than 0.1 GPa.

| C (GPa) | xx | yy | zz | yz | xz | xy |
| --- | --- | --- | --- | --- | --- | --- |
| xx | 56.6 | 24.1 | 22.8 | 0.9 | 2.5 | 2.6 |
| yy | 24.1 | 72.9 | 24.1 | 1.9 | −3.6 | −0.3 |
| zz | 22.8 | 24.1 | 61.8 | 2.5 | −2.4 | 4.1 |
| yz | 0.9 | 1.9 | 2.5 | 19.4 | 1.5 | −1.2 |
| xz | 2.5 | −3.6 | −2.4 | 1.5 | 15.4 | −1.2 |
| xy | 2.6 | −0.3 | 4.1 | −1.2 | −1.2 | 17.3 |

Its least eigenvalue is 13.7 GPa, so it resists every strain. Its inverse is the compliance S, and one over the sum of S's upper left nine entries is the static bulk modulus under even pressure, 36.0 GPa.

#### Grüneisen parameters

The force constants were calculated again in each of the twelve strained cells. A mode with eigenvector e and angular frequency ω then has γᵢ = −⟨e|∂D/∂εᵢ|e⟩/(2ω²) = −∂ln ω/∂εᵢ, where D is the dynamical matrix, and its volume parameter is the mean of γ along x, y and z. The optical modes at Γ are these. Modes within 0.005 THz share their mean. No separate long-range electric term is added to the phonons, so the splitting of longitudinal from transverse optical modes is missing at Γ and rough near it.

| Mode | THz | Mostly | γ xx | γ yy | γ zz | γ volume |
| --- | --- | --- | --- | --- | --- | --- |
| 4 | 1.22 | F 64% | 3.33 | 3.35 | 5.52 | 4.06 |
| 5 | 1.40 | F 67% | 0.75 | −0.35 | 1.76 | 0.72 |
| 6 | 1.52 | F 65% | 4.39 | 0.45 | 3.43 | 2.76 |
| 7 | 1.66 | F 64% | 2.87 | 0.70 | 0.50 | 1.36 |
| 8 | 1.75 | F 62% | 4.58 | 0.76 | 4.07 | 3.14 |
| 9 | 1.92 | F 61% | 2.30 | 0.15 | 2.33 | 1.59 |
| 10 | 1.99 | F 60% | 2.27 | 1.51 | 1.86 | 1.88 |
| 11 | 2.11 | F 53% | 1.76 | 0.91 | 3.37 | 2.01 |
| 12 | 2.21 | F 52% | 1.20 | 0.73 | 1.19 | 1.04 |
| 13 | 2.31 | F 63% | 1.27 | 1.53 | 0.61 | 1.14 |
| 14 | 2.41 | F 54% | 1.43 | 1.47 | 1.14 | 1.34 |
| 15 | 2.46 | F 62% | 0.80 | 3.58 | −2.15 | 0.74 |
| 16 | 2.57 | F 59% | 2.12 | 1.69 | 0.97 | 1.60 |
| 17 | 2.64 | F 58% | −0.92 | 0.73 | −0.78 | −0.32 |
| 18 | 2.71 | F 60% | 1.62 | 1.34 | 1.00 | 1.32 |
| 19 | 2.78 | F 57% | 0.51 | 1.82 | 2.63 | 1.65 |
| 20 | 2.83 | F 51% | 1.83 | 2.62 | 0.63 | 1.69 |
| 21 | 2.90 | F 63% | 0.18 | 1.98 | 2.43 | 1.53 |
| 22 | 2.96 | F 51% | 2.82 | 2.55 | 1.08 | 2.15 |
| 23 | 3.05 | F 46% | 0.84 | 1.62 | −0.22 | 0.75 |
| 24 | 3.21 | F 52% | 1.31 | 2.24 | 0.54 | 1.36 |
| 25 | 3.24 | F 53% | 1.13 | 1.78 | 0.35 | 1.09 |
| 26 | 3.33 | F 77% | 1.69 | 1.91 | 2.09 | 1.89 |
| 27 | 3.41 | F 37% | 2.63 | 1.36 | 1.05 | 1.68 |
| 28 | 3.49 | F 52% | 1.80 | 2.64 | 0.68 | 1.70 |
| 29 | 3.56 | F 54% | 0.58 | 1.65 | 0.50 | 0.91 |
| 30 | 3.61 | F 55% | 1.51 | 1.69 | 0.37 | 1.19 |
| 31 | 3.65 | F 45% | 1.84 | 1.53 | 1.00 | 1.45 |
| 32 | 3.69 | F 56% | 0.53 | 0.16 | −0.58 | 0.04 |
| 33 | 3.85 | F 39% | 0.67 | 2.78 | 0.19 | 1.21 |
| 34 | 3.88 | F 39% | 0.26 | 1.57 | 1.02 | 0.95 |
| 35 | 3.99 | F 40% | 1.61 | 1.89 | 0.64 | 1.38 |
| 36 | 4.14 | F 53% | 1.35 | 0.90 | 0.58 | 0.94 |
| 37 | 4.20 | F 45% | −0.16 | 1.04 | 0.63 | 0.50 |
| 38 | 4.28 | F 47% | 1.03 | 1.42 | 0.82 | 1.09 |
| 39 | 4.32 | Na 40% | 0.91 | 0.88 | 0.58 | 0.79 |
| 40 | 4.44 | F 47% | 0.40 | 1.62 | 1.50 | 1.17 |
| 41 | 4.50 | F 52% | 0.39 | 1.22 | 0.69 | 0.77 |
| 42 | 4.57 | Na 40% | 1.69 | 1.48 | 0.21 | 1.13 |
| 43 | 4.65 | F 38% | 1.36 | 1.09 | 0.62 | 1.02 |
| 44 | 4.69 | Na 61% | 0.34 | 3.11 | 0.58 | 1.34 |
| 45 | 4.82 | F 44% | 0.49 | 1.86 | 0.31 | 0.89 |
| 46 | 4.87 | F 50% | 1.12 | 0.96 | 0.69 | 0.93 |
| 47 | 4.95 | Na 49% | 0.87 | 1.96 | 1.70 | 1.51 |
| 48 | 5.00 | F 39% | 0.79 | 1.33 | 1.65 | 1.26 |
| 49 | 5.12 | F 50% | 0.99 | 0.86 | 1.08 | 0.98 |
| 50 | 5.23 | F 40% | 1.00 | 1.46 | 0.97 | 1.15 |
| 51 | 5.25 | Na 46% | 0.15 | 0.34 | 1.67 | 0.72 |
| 52 | 5.33 | F 45% | 0.75 | 1.27 | 1.52 | 1.18 |
| 53 | 5.43 | Na 50% | 0.23 | 0.69 | 1.37 | 0.76 |
| 54 | 5.57 | F 52% | 0.13 | 0.69 | 1.11 | 0.64 |
| 55 | 5.61 | F 42% | −0.02 | 0.11 | 1.60 | 0.56 |
| 56 | 5.78 | Na 43% | 2.29 | 1.82 | 1.62 | 1.91 |
| 57 | 5.83 | F 67% | 0.93 | 1.44 | 0.63 | 1.00 |
| 58 | 5.86 | Na 46% | 0.85 | 0.44 | 0.86 | 0.72 |
| 59 | 5.96 | F 42% | 0.92 | 1.43 | 0.96 | 1.10 |
| 60 | 6.03 | F 52% | 0.63 | 0.95 | 1.43 | 1.00 |
| 61 | 6.09 | F 51% | 0.66 | 0.71 | 0.65 | 0.67 |
| 62 | 6.19 | F 46% | 0.91 | 0.98 | 1.17 | 1.02 |
| 63 | 6.30 | F 77% | 0.53 | 0.64 | 0.58 | 0.58 |
| 64 | 6.45 | F 66% | 0.72 | 0.57 | 0.57 | 0.62 |
| 65 | 6.53 | F 76% | 0.36 | 0.63 | 0.75 | 0.58 |
| 66 | 6.60 | F 71% | 0.85 | 0.92 | 0.67 | 0.81 |
| 67 | 6.67 | F 58% | 0.35 | 0.58 | 0.84 | 0.59 |
| 68 | 6.82 | F 64% | 0.36 | 0.96 | 0.90 | 0.74 |
| 69 | 6.83 | F 65% | 0.73 | 1.07 | 0.87 | 0.89 |
| 70 | 6.91 | F 65% | 0.79 | 0.84 | 0.72 | 0.78 |
| 71 | 7.17 | F 60% | 0.44 | 0.96 | 0.93 | 0.78 |
| 72 | 7.27 | F 60% | 0.59 | 1.20 | 0.89 | 0.89 |
| 73 | 7.42 | F 69% | 0.56 | 0.79 | 0.74 | 0.70 |
| 74 | 7.45 | F 63% | 0.36 | 0.89 | 0.61 | 0.62 |
| 75 | 7.50 | F 67% | 0.79 | 0.95 | 0.68 | 0.81 |
| 76 | 7.59 | F 64% | 0.68 | 0.84 | 0.47 | 0.66 |
| 77 | 7.70 | F 55% | 0.72 | 0.43 | 0.17 | 0.44 |
| 78 | 7.81 | F 65% | 0.42 | 0.65 | 0.89 | 0.65 |
| 79 | 8.00 | F 60% | 0.82 | 1.20 | 0.96 | 0.99 |
| 80 | 8.08 | F 53% | 0.65 | 1.16 | 0.36 | 0.72 |
| 81 | 8.11 | F 50% | 0.25 | 1.64 | 1.00 | 0.96 |
| 82 | 8.14 | F 56% | 1.08 | 2.11 | 1.23 | 1.47 |
| 83 | 8.38 | F 73% | 0.65 | 0.73 | 0.70 | 0.69 |
| 84 | 8.42 | F 76% | 0.65 | 0.69 | 1.14 | 0.83 |
| 85 | 8.48 | F 69% | 0.41 | 1.19 | 0.59 | 0.73 |
| 86 | 8.57 | F 79% | 0.39 | 0.67 | 0.63 | 0.57 |
| 87 | 8.65 | F 61% | 0.79 | 1.19 | 1.32 | 1.10 |
| 88 | 8.68 | F 72% | 0.84 | 1.15 | 1.26 | 1.08 |
| 89 | 8.79 | F 72% | 0.51 | 1.27 | 0.73 | 0.83 |
| 90 | 8.91 | F 70% | 0.73 | 0.80 | 0.71 | 0.74 |
| 91 | 8.94 | F 83% | 0.37 | 0.09 | 0.37 | 0.28 |
| 92 | 9.07 | F 74% | 0.31 | −0.05 | 0.28 | 0.18 |
| 93 | 9.17 | F 81% | 0.50 | 0.44 | 0.74 | 0.56 |
| 94 | 9.20 | F 82% | 0.44 | 0.49 | 0.51 | 0.48 |
| 95 | 9.28 | F 76% | 0.52 | 0.73 | 0.70 | 0.65 |
| 96 | 9.52 | F 67% | 0.46 | 0.67 | 0.73 | 0.62 |
| 97 | 9.69 | F 62% | 0.78 | 0.86 | 1.09 | 0.91 |
| 98 | 9.83 | F 86% | 0.67 | 0.75 | 0.64 | 0.69 |
| 99 | 10.08 | F 56% | 0.71 | 0.80 | 0.38 | 0.63 |
| 100 | 10.36 | F 54% | 0.44 | 1.05 | 1.16 | 0.88 |
| 101 | 10.61 | F 72% | −0.04 | 0.30 | 0.81 | 0.36 |
| 102 | 10.73 | F 74% | 0.14 | 0.50 | 0.55 | 0.40 |
| 103 | 10.75 | F 77% | 0.32 | 1.19 | 0.82 | 0.77 |
| 104 | 10.85 | F 68% | 0.82 | 1.06 | 0.94 | 0.94 |
| 105 | 10.92 | F 77% | 0.24 | 0.40 | 0.42 | 0.36 |
| 106 | 10.98 | F 87% | 0.34 | 0.53 | 0.61 | 0.49 |
| 107 | 11.16 | F 86% | 0.27 | 0.39 | 0.41 | 0.36 |
| 108 | 11.26 | F 65% | 0.33 | 0.53 | 0.60 | 0.49 |
| 109 | 11.39 | F 77% | 0.64 | 0.73 | 1.01 | 0.79 |
| 110 | 11.66 | F 85% | 0.14 | 0.43 | 0.60 | 0.39 |
| 111 | 11.77 | F 87% | 0.37 | 0.63 | 0.68 | 0.56 |
| 112 | 11.82 | F 62% | 0.49 | 0.60 | 0.98 | 0.69 |
| 113 | 12.00 | F 80% | 0.39 | 0.43 | 0.41 | 0.41 |
| 114 | 12.04 | F 87% | 0.35 | 0.62 | 0.61 | 0.53 |
| 115 | 12.26 | F 95% | 0.08 | 0.34 | 0.58 | 0.33 |
| 116 | 12.48 | F 68% | 0.31 | 0.99 | 0.63 | 0.64 |
| 117 | 12.62 | F 74% | 0.61 | 0.79 | 0.72 | 0.70 |
| 118 | 12.80 | F 57% | 0.64 | 0.77 | 0.82 | 0.75 |
| 119 | 13.08 | F 71% | 0.51 | 0.60 | 0.52 | 0.54 |
| 120 | 13.23 | F 76% | 0.25 | 0.41 | 0.52 | 0.39 |
| 121 | 13.28 | F 62% | 0.37 | 0.60 | 0.58 | 0.52 |
| 122 | 13.31 | F 71% | 0.27 | 0.32 | 0.56 | 0.38 |
| 123 | 13.52 | F 82% | 0.35 | 0.56 | 0.46 | 0.46 |
| 124 | 13.56 | F 86% | 0.28 | 0.26 | 0.34 | 0.29 |
| 125 | 13.63 | F 75% | 0.62 | 0.50 | 0.54 | 0.55 |
| 126 | 13.67 | F 76% | 0.21 | 0.28 | 0.37 | 0.29 |
| 127 | 13.79 | F 73% | 0.54 | 0.60 | 0.56 | 0.57 |
| 128 | 13.87 | F 74% | 0.29 | 0.61 | 0.50 | 0.47 |
| 129 | 13.94 | F 66% | 0.47 | 0.60 | 0.74 | 0.60 |
| 130 | 13.98 | F 79% | 0.39 | 0.30 | 0.51 | 0.40 |
| 131 | 14.11 | F 79% | 0.63 | 0.55 | 0.54 | 0.58 |
| 132 | 14.15 | F 80% | 0.25 | 0.39 | 0.43 | 0.36 |
| 133 | 14.20 | F 83% | 0.28 | 0.45 | 0.45 | 0.39 |
| 134 | 14.35 | F 54% | 1.18 | 1.61 | 1.29 | 1.36 |
| 135 | 14.39 | F 81% | 0.55 | 0.64 | 0.64 | 0.61 |
| 136 | 14.50 | F 77% | 0.37 | 0.46 | 0.42 | 0.42 |
| 137 | 14.53 | F 74% | 0.55 | 0.57 | 0.69 | 0.61 |
| 138 | 14.58 | F 79% | 0.58 | 0.33 | 0.53 | 0.48 |
| 139 | 14.61 | F 74% | 0.68 | 0.70 | 0.73 | 0.70 |
| 140 | 14.73 | F 71% | 0.48 | 0.50 | 0.33 | 0.44 |
| 141 | 14.80 | F 71% | 0.36 | 0.43 | 0.34 | 0.38 |
| 142 | 14.91 | F 83% | 0.47 | 0.64 | 0.28 | 0.46 |
| 143 | 14.94 | F 53% | 0.88 | 0.97 | 1.01 | 0.95 |
| 144 | 15.03 | F 70% | 0.42 | 0.79 | 0.41 | 0.54 |
| 145 | 15.06 | F 86% | 0.57 | 0.51 | 0.43 | 0.50 |
| 146 | 15.12 | F 66% | 0.70 | 0.84 | 0.73 | 0.76 |
| 147 | 15.43 | F 62% | 0.79 | 0.67 | 0.76 | 0.74 |
| 148 | 15.68 | F 58% | 0.62 | 0.52 | 0.50 | 0.55 |
| 149 | 15.77 | F 48% | 0.63 | 0.66 | 0.59 | 0.62 |
| 150 | 15.92 | F 53% | 0.42 | 0.50 | 0.43 | 0.45 |
| 151 | 16.03 | F 51% | 0.44 | 0.34 | 0.38 | 0.39 |
| 152 | 16.25 | F 42% | 0.45 | 0.76 | 0.43 | 0.55 |
| 153 | 16.34 | F 49% | 0.42 | 0.37 | 0.37 | 0.38 |
| 154 | 16.36 | F 52% | 0.47 | 0.67 | 0.33 | 0.49 |
| 155 | 16.44 | F 47% | 0.66 | 0.57 | 0.61 | 0.61 |
| 156 | 16.63 | Li 39% | 0.69 | 0.78 | 0.66 | 0.71 |
| 157 | 16.91 | Li 39% | 0.70 | 0.75 | 0.73 | 0.73 |
| 158 | 17.19 | Li 51% | 0.77 | 0.84 | 0.88 | 0.83 |
| 159 | 17.29 | Li 64% | 0.89 | 0.85 | 1.23 | 0.99 |
| 160 | 17.41 | Li 79% | 1.00 | 0.85 | 1.14 | 1.00 |
| 161 | 17.50 | F 47% | 0.80 | 0.77 | 0.91 | 0.83 |
| 162 | 17.73 | Li 63% | 0.85 | 1.04 | 1.00 | 0.96 |
| 163 | 18.12 | Li 50% | 0.60 | 0.99 | 0.76 | 0.78 |
| 164 | 18.54 | F 71% | 0.30 | 0.38 | 0.28 | 0.32 |
| 165 | 18.70 | F 49% | 0.54 | 0.58 | 0.37 | 0.50 |
| 166 | 18.77 | F 60% | 0.67 | 0.59 | 0.26 | 0.50 |
| 167 | 19.03 | F 50% | 0.88 | 0.61 | 0.47 | 0.65 |
| 168 | 19.30 | F 59% | 0.57 | 0.31 | 0.37 | 0.42 |
| 169 | 19.34 | F 61% | 0.46 | 0.33 | 0.40 | 0.40 |
| 170 | 19.54 | F 53% | 0.73 | 0.46 | 0.61 | 0.60 |
| 171 | 19.81 | Li 62% | 0.83 | 0.76 | 0.92 | 0.84 |
| 172 | 20.28 | Si 61% | −0.11 | 0.89 | 0.15 | 0.31 |
| 173 | 20.79 | Si 63% | −0.05 | 0.00 | 0.31 | 0.09 |
| 174 | 21.10 | Si 61% | −0.09 | 0.22 | 0.58 | 0.24 |
| 175 | 21.23 | Si 59% | 0.22 | 0.19 | 0.67 | 0.36 |
| 176 | 21.31 | Si 60% | 0.13 | 0.35 | 0.31 | 0.26 |
| 177 | 21.44 | Si 60% | −0.12 | 0.56 | 0.24 | 0.22 |
| 178 | 21.91 | Si 62% | 0.15 | 0.60 | 0.12 | 0.29 |
| 179 | 22.15 | Si 61% | 0.13 | 0.47 | 0.44 | 0.35 |
| 180 | 22.32 | Si 61% | 0.31 | 0.32 | 0.40 | 0.34 |
| 181 | 22.52 | Si 61% | 0.38 | 0.34 | 0.28 | 0.33 |
| 182 | 22.98 | Si 64% | 0.31 | 0.35 | 0.09 | 0.25 |
| 183 | 23.18 | Si 62% | 0.30 | 0.25 | 0.23 | 0.26 |
| 184 | 23.35 | Si 63% | 0.33 | 0.21 | 0.25 | 0.26 |
| 185 | 23.63 | Si 66% | 0.45 | 0.13 | 0.37 | 0.32 |
| 186 | 24.44 | Si 64% | 0.14 | 0.40 | 0.39 | 0.31 |
| 187 | 29.08 | O 80% | 0.44 | 0.23 | 0.27 | 0.31 |
| 188 | 30.01 | O 82% | 0.12 | 0.18 | −0.27 | 0.01 |
| 189 | 30.16 | O 80% | 0.46 | 0.08 | 0.16 | 0.23 |

Over the whole mesh, with the branches numbered by frequency at each wave vector:

| Branch | Range (THz) | Mean γ | Its standard deviation | Heat capacity at 300 K (k) | Mostly |
| --- | --- | --- | --- | --- | --- |
| 1 | 0.43i to 0.92 | −0.17 | 6.95 | 0.902 | F 59% |
| 2 | 0.33 to 1.28 | 1.52 | 0.72 | 0.998 | F 58% |
| 3 | 0.46 to 1.46 | 2.10 | 0.96 | 0.997 | F 58% |
| 4 | 1.15 to 1.60 | 2.13 | 1.00 | 0.996 | F 61% |
| 5 | 1.40 to 1.72 | 1.68 | 0.92 | 0.995 | F 61% |
| 6 | 1.52 to 1.81 | 1.37 | 0.78 | 0.994 | F 63% |
| 7 | 1.66 to 1.95 | 1.52 | 0.68 | 0.993 | F 62% |
| 8 | 1.71 to 2.03 | 1.55 | 0.58 | 0.993 | F 63% |
| 9 | 1.80 to 2.07 | 1.71 | 0.50 | 0.992 | F 62% |
| 10 | 1.94 to 2.18 | 1.77 | 0.47 | 0.991 | F 60% |
| 11 | 2.01 to 2.24 | 1.74 | 0.40 | 0.990 | F 58% |
| 12 | 2.11 to 2.33 | 1.49 | 0.36 | 0.990 | F 58% |
| 13 | 2.23 to 2.42 | 1.65 | 0.34 | 0.989 | F 60% |
| 14 | 2.31 to 2.49 | 1.56 | 0.37 | 0.988 | F 59% |
| 15 | 2.41 to 2.57 | 1.52 | 0.33 | 0.987 | F 58% |
| 16 | 2.50 to 2.69 | 1.40 | 0.37 | 0.986 | F 56% |
| 17 | 2.59 to 2.79 | 1.34 | 0.43 | 0.985 | F 55% |
| 18 | 2.66 to 2.83 | 1.39 | 0.32 | 0.984 | F 56% |
| 19 | 2.74 to 2.90 | 1.43 | 0.36 | 0.983 | F 57% |
| 20 | 2.83 to 2.97 | 1.55 | 0.38 | 0.982 | F 55% |
| 21 | 2.88 to 3.02 | 1.59 | 0.31 | 0.982 | F 56% |
| 22 | 2.98 to 3.08 | 1.47 | 0.29 | 0.981 | F 57% |
| 23 | 3.04 to 3.16 | 1.37 | 0.28 | 0.980 | F 57% |
| 24 | 3.12 to 3.24 | 1.40 | 0.28 | 0.979 | F 56% |
| 25 | 3.16 to 3.32 | 1.39 | 0.28 | 0.978 | F 54% |
| 26 | 3.23 to 3.36 | 1.43 | 0.30 | 0.977 | F 56% |
| 27 | 3.29 to 3.41 | 1.35 | 0.24 | 0.976 | F 52% |
| 28 | 3.35 to 3.48 | 1.18 | 0.25 | 0.975 | F 52% |
| 29 | 3.43 to 3.58 | 1.17 | 0.23 | 0.974 | F 49% |
| 30 | 3.50 to 3.64 | 1.13 | 0.29 | 0.973 | F 50% |
| 31 | 3.56 to 3.70 | 1.01 | 0.26 | 0.972 | F 47% |
| 32 | 3.65 to 3.81 | 0.84 | 0.25 | 0.971 | F 48% |
| 33 | 3.70 to 3.88 | 0.94 | 0.22 | 0.970 | F 46% |
| 34 | 3.82 to 3.96 | 1.09 | 0.21 | 0.968 | F 49% |
| 35 | 3.90 to 4.09 | 1.15 | 0.18 | 0.967 | F 49% |
| 36 | 3.99 to 4.16 | 1.20 | 0.18 | 0.965 | F 46% |
| 37 | 4.12 to 4.27 | 1.12 | 0.31 | 0.963 | F 46% |
| 38 | 4.18 to 4.33 | 1.08 | 0.29 | 0.962 | F 46% |
| 39 | 4.28 to 4.45 | 1.02 | 0.25 | 0.961 | F 45% |
| 40 | 4.33 to 4.49 | 1.01 | 0.22 | 0.959 | F 44% |
| 41 | 4.41 to 4.54 | 0.95 | 0.23 | 0.958 | F 44% |
| 42 | 4.49 to 4.62 | 1.03 | 0.23 | 0.957 | F 41% |
| 43 | 4.56 to 4.69 | 0.93 | 0.17 | 0.956 | F 41% |
| 44 | 4.60 to 4.76 | 0.95 | 0.19 | 0.955 | Na 42% |
| 45 | 4.66 to 4.84 | 0.90 | 0.22 | 0.953 | F 42% |
| 46 | 4.79 to 4.93 | 1.20 | 0.25 | 0.951 | Na 43% |
| 47 | 4.86 to 4.98 | 1.17 | 0.21 | 0.950 | Na 44% |
| 48 | 4.93 to 5.07 | 1.19 | 0.28 | 0.948 | F 41% |
| 49 | 5.03 to 5.17 | 1.07 | 0.17 | 0.946 | F 40% |
| 50 | 5.12 to 5.30 | 1.02 | 0.17 | 0.945 | F 41% |
| 51 | 5.21 to 5.38 | 1.05 | 0.17 | 0.942 | Na 41% |
| 52 | 5.28 to 5.45 | 1.05 | 0.15 | 0.941 | Na 43% |
| 53 | 5.35 to 5.52 | 1.01 | 0.17 | 0.939 | Na 44% |
| 54 | 5.44 to 5.60 | 1.00 | 0.22 | 0.937 | Na 43% |
| 55 | 5.55 to 5.73 | 0.94 | 0.21 | 0.935 | F 41% |
| 56 | 5.63 to 5.80 | 0.98 | 0.24 | 0.933 | F 44% |
| 57 | 5.74 to 5.88 | 1.04 | 0.20 | 0.931 | F 49% |
| 58 | 5.82 to 5.96 | 0.90 | 0.20 | 0.929 | F 48% |
| 59 | 5.93 to 6.07 | 0.87 | 0.22 | 0.927 | F 52% |
| 60 | 6.01 to 6.18 | 0.74 | 0.14 | 0.924 | F 57% |
| 61 | 6.09 to 6.28 | 0.81 | 0.13 | 0.922 | F 52% |
| 62 | 6.18 to 6.38 | 0.82 | 0.14 | 0.920 | F 56% |
| 63 | 6.26 to 6.46 | 0.72 | 0.12 | 0.918 | F 63% |
| 64 | 6.36 to 6.53 | 0.69 | 0.09 | 0.916 | F 63% |
| 65 | 6.43 to 6.62 | 0.69 | 0.08 | 0.914 | F 66% |
| 66 | 6.51 to 6.68 | 0.75 | 0.09 | 0.912 | F 66% |
| 67 | 6.63 to 6.77 | 0.78 | 0.12 | 0.910 | F 64% |
| 68 | 6.71 to 6.87 | 0.72 | 0.08 | 0.907 | F 65% |
| 69 | 6.81 to 6.99 | 0.76 | 0.12 | 0.905 | F 67% |
| 70 | 6.91 to 7.11 | 0.74 | 0.10 | 0.902 | F 68% |
| 71 | 7.05 to 7.22 | 0.83 | 0.11 | 0.898 | F 67% |
| 72 | 7.17 to 7.31 | 0.79 | 0.20 | 0.896 | F 63% |
| 73 | 7.27 to 7.45 | 0.75 | 0.17 | 0.893 | F 65% |
| 74 | 7.36 to 7.56 | 0.79 | 0.12 | 0.889 | F 64% |
| 75 | 7.50 to 7.66 | 0.77 | 0.13 | 0.886 | F 64% |
| 76 | 7.60 to 7.71 | 0.66 | 0.14 | 0.884 | F 62% |
| 77 | 7.68 to 7.86 | 0.56 | 0.13 | 0.882 | F 63% |
| 78 | 7.81 to 7.96 | 0.77 | 0.13 | 0.877 | F 59% |
| 79 | 7.91 to 8.10 | 0.91 | 0.11 | 0.874 | F 55% |
| 80 | 7.98 to 8.18 | 0.99 | 0.15 | 0.871 | F 55% |
| 81 | 8.11 to 8.29 | 0.97 | 0.18 | 0.868 | F 59% |
| 82 | 8.17 to 8.36 | 0.98 | 0.19 | 0.866 | F 62% |
| 83 | 8.28 to 8.43 | 0.85 | 0.23 | 0.863 | F 67% |
| 84 | 8.39 to 8.48 | 0.75 | 0.14 | 0.861 | F 72% |
| 85 | 8.44 to 8.56 | 0.69 | 0.14 | 0.859 | F 73% |
| 86 | 8.51 to 8.61 | 0.79 | 0.14 | 0.857 | F 68% |
| 87 | 8.61 to 8.71 | 0.89 | 0.16 | 0.854 | F 68% |
| 88 | 8.68 to 8.80 | 0.78 | 0.12 | 0.852 | F 73% |
| 89 | 8.79 to 8.93 | 0.70 | 0.12 | 0.848 | F 71% |
| 90 | 8.89 to 8.99 | 0.54 | 0.11 | 0.846 | F 75% |
| 91 | 8.95 to 9.07 | 0.50 | 0.13 | 0.843 | F 74% |
| 92 | 9.05 to 9.14 | 0.39 | 0.10 | 0.841 | F 74% |
| 93 | 9.13 to 9.21 | 0.54 | 0.09 | 0.839 | F 78% |
| 94 | 9.19 to 9.29 | 0.57 | 0.06 | 0.837 | F 77% |
| 95 | 9.22 to 9.44 | 0.63 | 0.06 | 0.834 | F 77% |
| 96 | 9.43 to 9.57 | 0.78 | 0.07 | 0.828 | F 65% |
| 97 | 9.66 to 9.75 | 0.85 | 0.05 | 0.821 | F 62% |
| 98 | 9.76 to 9.86 | 0.69 | 0.05 | 0.818 | F 82% |
| 99 | 10.01 to 10.15 | 0.62 | 0.05 | 0.809 | F 60% |
| 100 | 10.35 to 10.53 | 0.93 | 0.08 | 0.797 | F 62% |
| 101 | 10.56 to 10.66 | 0.42 | 0.06 | 0.791 | F 76% |
| 102 | 10.65 to 10.77 | 0.55 | 0.12 | 0.788 | F 63% |
| 103 | 10.76 to 10.86 | 0.61 | 0.12 | 0.784 | F 74% |
| 104 | 10.84 to 10.93 | 0.56 | 0.13 | 0.782 | F 75% |
| 105 | 10.93 to 11.00 | 0.41 | 0.05 | 0.779 | F 84% |
| 106 | 10.97 to 11.06 | 0.44 | 0.04 | 0.777 | F 81% |
| 107 | 11.13 to 11.20 | 0.39 | 0.04 | 0.772 | F 86% |
| 108 | 11.25 to 11.34 | 0.71 | 0.15 | 0.767 | F 66% |
| 109 | 11.36 to 11.47 | 0.66 | 0.13 | 0.764 | F 72% |
| 110 | 11.53 to 11.69 | 0.73 | 0.17 | 0.756 | F 73% |
| 111 | 11.69 to 11.78 | 0.46 | 0.12 | 0.752 | F 84% |
| 112 | 11.75 to 11.93 | 0.50 | 0.05 | 0.749 | F 83% |
| 113 | 11.95 to 12.07 | 0.44 | 0.05 | 0.742 | F 82% |
| 114 | 12.05 to 12.13 | 0.51 | 0.03 | 0.739 | F 83% |
| 115 | 12.23 to 12.31 | 0.31 | 0.01 | 0.733 | F 94% |
| 116 | 12.48 to 12.57 | 0.63 | 0.03 | 0.724 | F 74% |
| 117 | 12.61 to 12.70 | 0.79 | 0.07 | 0.719 | F 63% |
| 118 | 12.76 to 12.86 | 0.66 | 0.07 | 0.713 | F 60% |
| 119 | 13.01 to 13.15 | 0.58 | 0.09 | 0.704 | F 64% |
| 120 | 13.13 to 13.26 | 0.49 | 0.08 | 0.698 | F 71% |
| 121 | 13.25 to 13.33 | 0.39 | 0.08 | 0.695 | F 76% |
| 122 | 13.30 to 13.53 | 0.39 | 0.06 | 0.690 | F 73% |
| 123 | 13.45 to 13.57 | 0.45 | 0.04 | 0.687 | F 80% |
| 124 | 13.56 to 13.66 | 0.34 | 0.04 | 0.684 | F 81% |
| 125 | 13.59 to 13.71 | 0.40 | 0.04 | 0.682 | F 79% |
| 126 | 13.68 to 13.79 | 0.43 | 0.06 | 0.679 | F 76% |
| 127 | 13.75 to 13.83 | 0.49 | 0.07 | 0.677 | F 76% |
| 128 | 13.83 to 13.93 | 0.47 | 0.09 | 0.674 | F 74% |
| 129 | 13.89 to 14.00 | 0.48 | 0.10 | 0.671 | F 75% |
| 130 | 13.95 to 14.09 | 0.51 | 0.08 | 0.669 | F 74% |
| 131 | 14.07 to 14.15 | 0.45 | 0.08 | 0.665 | F 80% |
| 132 | 14.12 to 14.18 | 0.49 | 0.12 | 0.663 | F 79% |
| 133 | 14.18 to 14.26 | 0.47 | 0.08 | 0.661 | F 80% |
| 134 | 14.23 to 14.39 | 0.65 | 0.12 | 0.657 | F 74% |
| 135 | 14.36 to 14.46 | 0.77 | 0.18 | 0.654 | F 72% |
| 136 | 14.44 to 14.54 | 0.68 | 0.21 | 0.651 | F 73% |
| 137 | 14.51 to 14.59 | 0.54 | 0.09 | 0.649 | F 79% |
| 138 | 14.56 to 14.66 | 0.54 | 0.09 | 0.647 | F 79% |
| 139 | 14.61 to 14.71 | 0.56 | 0.08 | 0.645 | F 76% |
| 140 | 14.71 to 14.82 | 0.54 | 0.09 | 0.642 | F 73% |
| 141 | 14.77 to 14.88 | 0.55 | 0.08 | 0.639 | F 73% |
| 142 | 14.82 to 15.00 | 0.57 | 0.10 | 0.635 | F 69% |
| 143 | 14.91 to 15.05 | 0.59 | 0.10 | 0.633 | F 71% |
| 144 | 14.98 to 15.13 | 0.62 | 0.13 | 0.630 | F 71% |
| 145 | 15.01 to 15.21 | 0.58 | 0.11 | 0.628 | F 72% |
| 146 | 15.12 to 15.39 | 0.87 | 0.23 | 0.623 | F 58% |
| 147 | 15.34 to 15.56 | 0.83 | 0.12 | 0.615 | F 53% |
| 148 | 15.63 to 15.78 | 0.57 | 0.09 | 0.607 | F 57% |
| 149 | 15.78 to 15.90 | 0.58 | 0.08 | 0.601 | F 50% |
| 150 | 15.91 to 16.03 | 0.48 | 0.03 | 0.596 | F 53% |
| 151 | 16.02 to 16.13 | 0.42 | 0.03 | 0.593 | F 52% |
| 152 | 16.11 to 16.26 | 0.48 | 0.06 | 0.588 | F 46% |
| 153 | 16.22 to 16.36 | 0.49 | 0.11 | 0.584 | F 47% |
| 154 | 16.31 to 16.46 | 0.54 | 0.08 | 0.581 | F 47% |
| 155 | 16.42 to 16.68 | 0.57 | 0.07 | 0.576 | F 45% |
| 156 | 16.57 to 16.77 | 0.65 | 0.04 | 0.569 | F 42% |
| 157 | 16.76 to 17.03 | 0.76 | 0.06 | 0.562 | Li 41% |
| 158 | 17.10 to 17.27 | 0.87 | 0.09 | 0.553 | Li 60% |
| 159 | 17.20 to 17.41 | 0.86 | 0.07 | 0.548 | Li 67% |
| 160 | 17.38 to 17.56 | 0.95 | 0.07 | 0.543 | Li 47% |
| 161 | 17.50 to 17.69 | 0.92 | 0.07 | 0.537 | Li 63% |
| 162 | 17.74 to 17.89 | 0.85 | 0.06 | 0.529 | Li 52% |
| 163 | 18.13 to 18.31 | 0.76 | 0.03 | 0.515 | Li 52% |
| 164 | 18.47 to 18.57 | 0.31 | 0.02 | 0.505 | F 69% |
| 165 | 18.57 to 18.73 | 0.50 | 0.05 | 0.499 | F 51% |
| 166 | 18.78 to 18.95 | 0.63 | 0.07 | 0.492 | F 46% |
| 167 | 19.00 to 19.22 | 0.48 | 0.11 | 0.484 | F 61% |
| 168 | 19.22 to 19.37 | 0.51 | 0.05 | 0.478 | F 49% |
| 169 | 19.32 to 19.58 | 0.45 | 0.06 | 0.473 | F 64% |
| 170 | 19.54 to 19.79 | 0.61 | 0.11 | 0.466 | F 48% |
| 171 | 19.79 to 20.02 | 0.72 | 0.09 | 0.457 | Li 44% |
| 172 | 20.27 to 20.57 | 0.29 | 0.02 | 0.441 | Si 60% |
| 173 | 20.74 to 21.07 | 0.16 | 0.03 | 0.424 | Si 60% |
| 174 | 21.09 to 21.27 | 0.26 | 0.05 | 0.415 | Si 59% |
| 175 | 21.21 to 21.37 | 0.31 | 0.05 | 0.412 | Si 59% |
| 176 | 21.35 to 21.61 | 0.22 | 0.04 | 0.406 | Si 59% |
| 177 | 21.47 to 21.83 | 0.29 | 0.04 | 0.400 | Si 60% |
| 178 | 21.75 to 22.01 | 0.34 | 0.02 | 0.394 | Si 60% |
| 179 | 21.93 to 22.45 | 0.32 | 0.03 | 0.384 | Si 61% |
| 180 | 22.24 to 22.72 | 0.31 | 0.02 | 0.374 | Si 62% |
| 181 | 22.52 to 23.00 | 0.30 | 0.04 | 0.365 | Si 62% |
| 182 | 22.96 to 23.36 | 0.31 | 0.03 | 0.355 | Si 63% |
| 183 | 23.19 to 23.58 | 0.28 | 0.04 | 0.347 | Si 63% |
| 184 | 23.39 to 23.89 | 0.28 | 0.03 | 0.341 | Si 63% |
| 185 | 23.64 to 24.25 | 0.33 | 0.02 | 0.332 | Si 64% |
| 186 | 24.16 to 24.52 | 0.31 | 0.02 | 0.323 | Si 64% |
| 187 | 29.10 to 29.44 | 0.32 | 0.01 | 0.206 | O 79% |
| 188 | 30.00 to 30.33 | 0.07 | 0.05 | 0.190 | O 81% |
| 189 | 30.19 to 31.09 | 0.18 | 0.05 | 0.184 | O 78% |

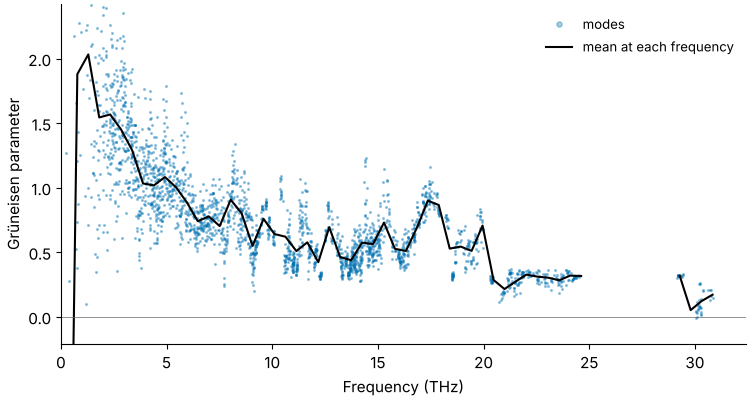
The volume Grüneisen parameters of 2,500 modes of S15 picked at random from the mesh, of which 18 lie outside the plot. A positive one softens as the crystal swells. Modes with a negative one hold 0.2% of the heat capacity at 300 K.

#### Expansion to first order

Warming at a fixed cell builds up a thermal pressure, positive in compression, whose slope with temperature is Σ c·γᵢ/V over the modes, where c is a mode's heat capacity. Letting the cell yield turns that into α = S·Σ c·γ/V. At 300 K, Cv = 2.2987 k per atom and V = 11.750 Å³ per atom, so Cv/V = 2.7010 MPa/K.

| Direction | γ, weighted by heat capacity | Thermal pressure's slope (MPa/K) | α (10⁻⁶/K) |
| --- | --- | --- | --- |
| xx | 0.758 | 2.048 | 21.96 |
| yy | 0.959 | 2.590 | 18.38 |
| zz | 0.881 | 2.381 | 23.05 |
| yz | 0.053 | 0.144 | 3.50 |
| xz | −0.252 | −0.680 | −41.92 |
| xy | −0.076 | −0.206 | −23.06 |

The first three add up to a volume coefficient of 63.4×10⁻⁶/K, and the shears are engineering strains. The tensor's principal values are −1.3, 18.0, 46.7×10⁻⁶/K. Zero-point motion alone swells the static cell by 1.44% in volume. The heat capacity at constant pressure adds T·V·α·C·α, which is 0.0463 k per atom at 300 K.

| T (K) | γ = αBV/Cv | α along a (10⁻⁶/K) | along b | along c | α volume | Volume over the static one (%) | Cp (J/(K mol of atoms)) |
| --- | --- | --- | --- | --- | --- | --- | --- |
| 30 | 1.568 | 3.44 | 0.15 | 9.28 | 9.56 | 1.452 | 1.557 |
| 40 | 1.469 | 6.23 | 1.72 | 10.57 | 14.80 | 1.464 | 2.574 |
| 50 | 1.379 | 8.46 | 3.41 | 11.57 | 19.52 | 1.482 | 3.620 |
| 75 | 1.217 | 12.25 | 7.13 | 13.63 | 29.14 | 1.543 | 6.134 |
| 100 | 1.110 | 14.61 | 9.99 | 15.43 | 36.50 | 1.625 | 8.432 |
| 125 | 1.036 | 16.29 | 12.23 | 17.05 | 42.41 | 1.724 | 10.517 |
| 150 | 0.982 | 17.61 | 14.04 | 18.48 | 47.28 | 1.837 | 12.387 |
| 200 | 0.913 | 19.59 | 16.70 | 20.76 | 54.69 | 2.093 | 15.475 |
| 250 | 0.871 | 20.98 | 18.50 | 22.39 | 59.81 | 2.380 | 17.786 |
| 300 | 0.845 | 21.96 | 19.73 | 23.54 | 63.38 | 2.688 | 19.497 |
| 350 | 0.828 | 22.67 | 20.60 | 24.37 | 65.92 | 3.012 | 20.776 |
| 400 | 0.816 | 23.19 | 21.23 | 24.98 | 67.76 | 3.346 | 21.750 |
| 450 | 0.807 | 23.58 | 21.69 | 25.43 | 69.13 | 3.689 | 22.507 |
| 500 | 0.800 | 23.88 | 22.04 | 25.77 | 70.17 | 4.037 | 23.110 |
| 600 | 0.791 | 24.30 | 22.52 | 26.25 | 71.60 | 4.746 | 24.007 |

Under 30 K the mesh is too coarse for the few modes that count. By 700 K the strain from warming has passed 1.7% in the mean or 3% in one direction, and a theory of first order gives no value.

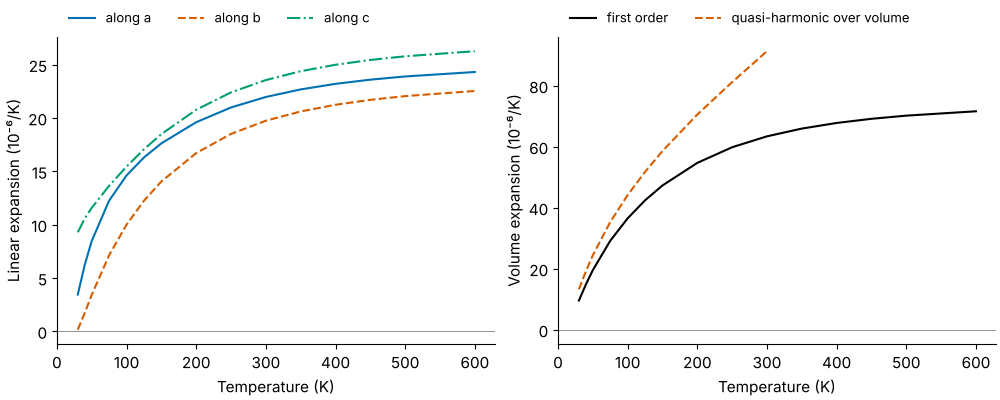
The coefficients of thermal expansion of S15, along the conventional cell's axes to first order (left) and of its volume (right). The first-order curves end before the strain from warming passes 1.7% in the mean or 3% in one direction. The quasi-harmonic curve ends where its least free energy leaves the volumes in the fit, or at 1,000 K.

#### The quasi-harmonic approximation over volume

At each of these volumes the cell's shape and the atoms were relaxed in the static potential, and the phonons were calculated again. Energies are in meV per atom, the static one being measured from the static minimum.

| Change (%) | Volume (Å³/atom) | Static energy | Static pressure (GPa) | Lowest mode (THz) | Mean (THz) | Phonons' free energy at 0 K | 300 K | 600 K | 900 K | In the fit |
| --- | --- | --- | --- | --- | --- | --- | --- | --- | --- | --- |
| −3.5 | 11.339 | 1.75 | 1.411 | 0.53i | 10.847 | 67.29 | 37.05 | −51.84 | −177.49 | yes |
| −2.0 | 11.515 | 0.55 | 0.770 | 0.53i | 10.752 | 66.70 | 36.07 | −53.52 | −179.91 | yes |
| −1.0 | 11.633 | 0.14 | 0.372 | 0.53i | 10.690 | 66.32 | 35.40 | −54.69 | −181.61 | yes |
| 0.0 | 11.750 | 0.00 | 0.000 | 0.43i | 10.628 | 65.93 | 34.68 | −55.97 | −183.49 | yes |
| 1.0 | 11.868 | 0.13 | −0.348 | 0.51i | 10.567 | 65.56 | 33.98 | −57.19 | −185.25 | yes |
| 2.0 | 11.985 | 0.50 | −0.673 | 0.40i | 10.508 | 65.19 | 33.22 | −58.57 | −187.29 | yes |
| 3.5 | 12.162 | 1.49 | −1.108 | 0.14 | 10.428 | 64.69 | 32.20 | −60.46 | −190.11 | yes |
| 5.0 | 12.338 | 2.92 | −1.479 | 0.32i | 10.351 | 64.22 | 31.41 | −61.69 | −191.77 | no |
| 7.0 | 12.573 | 5.43 | −1.948 | 0.18 | 10.253 | 63.61 | 30.22 | −63.94 | −195.19 | no |
| 9.5 | 12.867 | 9.50 | −2.476 | 0.16 | 10.127 | 62.83 | 28.78 | −66.50 | −198.94 | no |

Modes that are imaginary or under 0.1 THz are left out of the sums, and take their entropy with them. So the fit uses the longest run of volumes round the static one in which a real lowest mode keeps a third of its frequency, the share that is left out changes by under 0.05%, the cell relaxed, and the results lie on smooth curves.

The static energy is fitted by a third-order Birch–Murnaghan curve, which gives the calculated pressures within 0.01 GPa, and the phonons' free energy by a parabola, which misses it at 300 K by at most 0.042 meV per atom. Their sum F is least at the equilibrium volume. There B = V·∂²F/∂V², α = (∂s/∂V)/B with s the entropy, and Cp = Cv + T·V·B·α².

| T (K) | Volume (Å³/atom) | B (GPa) | α volume (10⁻⁶/K) | The same to first order | Cp (J/(K mol of atoms)) |
| --- | --- | --- | --- | --- | --- |
| 0 | 11.9192 | 34.3 | 0.0 | 0.0 | 0.000 |
| 50 | 11.9256 | 33.9 | 24.4 | 19.5 | 3.697 |
| 75 | 11.9344 | 33.5 | 35.3 | 29.1 | 6.224 |
| 100 | 11.9463 | 33.1 | 44.1 | 36.5 | 8.533 |
| 125 | 11.9607 | 32.6 | 51.7 | 42.4 | 10.632 |
| 150 | 11.9772 | 32.1 | 58.6 | 47.3 | 12.516 |
| 200 | 12.0160 | 30.9 | 70.5 | 54.7 | 15.637 |
| 250 | 12.0617 | 29.7 | 81.2 | 59.8 | 17.993 |
| 300 | 12.1139 | 28.3 | 91.3 | 63.4 | 19.771 |

By 350 K the least free energy has left the volumes in the fit, and no value is given.

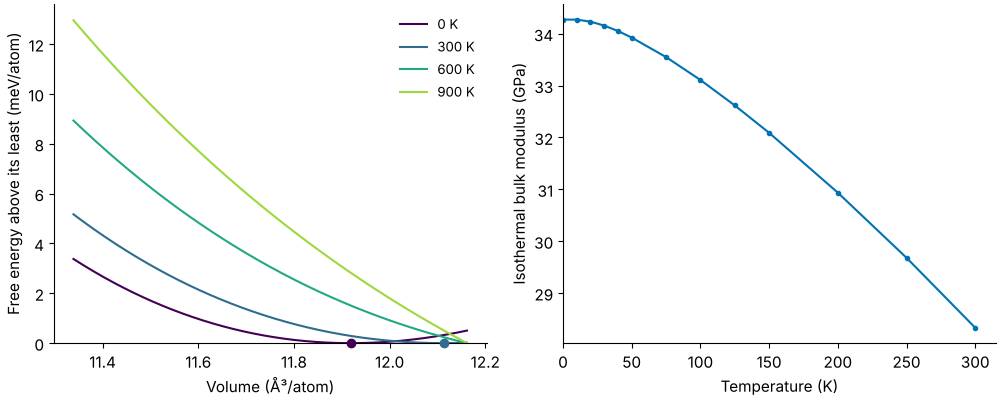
The fitted quasi-harmonic free energy of S15 against volume, each curve measured from its own lowest value, with a dot on each minimum that lies inside the range (left). The bulk modulus is the curvature at the minimum (right).

#### Error bars

The first-order calculation was repeated with a supercell of 1638 atoms, a mesh of 6×4×4 and strains of ±1.0%. Its lowest mode is 0.44i THz. At 300 K the two runs give the following.

| Run | α along a (10⁻⁶/K) | along b | along c | α volume | γ = αBV/Cv | Static B (GPa) | Cp (J/(K mol of atoms)) | Entropy (J/(K mol of atoms)) |
| --- | --- | --- | --- | --- | --- | --- | --- | --- |
| Main | 21.96 | 19.73 | 23.54 | 63.38 | 0.85 | 36.02 | 19.50 | 21.12 |
| Repeated | 18.62 | 23.77 | 18.03 | 61.07 | 0.81 | 35.97 | 19.42 | 21.07 |

The fit over volume was repeated without an outer volume.

| Fit | B (GPa) | α volume (10⁻⁶/K) |
| --- | --- | --- |
| All volumes | 28.33 | 91.29 |
| Without the smallest | 29.12 | 87.27 |

| Value | Source | Arithmetic | Change |
| --- | --- | --- | --- |
| Volume expansion, first order (10⁻⁶/K) | supercell, mesh and strain | 61.07 − 63.38 | −2.31 |
| Volume expansion, first order (10⁻⁶/K) | the two theories | 91.29 − 63.38 | 27.91 |
| Volume expansion, quasi-harmonic over volume (10⁻⁶/K) | the two theories | 63.38 − 91.29 | −27.91 |
| Volume expansion, quasi-harmonic over volume (10⁻⁶/K) | the fit's range | 87.27 − 91.29 | −4.02 |
| Grüneisen parameter, αBV/Cv | supercell, mesh and strain | 0.81 − 0.85 | −0.04 |
| Grüneisen parameter, αBV/Cv | the two theories | 27.91 × 0.0133, which is BV/Cv in 10⁶ K | 0.37 |
| Cp (J/(K mol of atoms)) | supercell, mesh and strain | 19.42 − 19.50 | −0.08 |
| Cp (J/(K mol of atoms)) | the expansion's bar | 2 × 28.01/65.90 × 0.38, which is Cp − Cv; 65.90 is the sum of the principal expansions without their signs | 0.32 |
| Vibrational entropy (J/(K mol of atoms)) | supercell, mesh and strain | 21.07 − 21.12 | −0.05 |
| Static bulk modulus (GPa) | supercell, mesh and strain | 35.97 − 36.02 | −0.05 |
| Bulk modulus, quasi-harmonic over volume (GPa) | the fit's range | 29.12 − 28.33 | 0.79 |

A value's bar is the root of the sum of the squares of its changes, and at least one in the last place that is printed.

### The polymorph's values

| At 300 K | Value | Error bar | The bar covers |
| --- | --- | --- | --- |
| Volume expansion, first order (10⁻⁶/K) | 63.4 | ±28.0 | supercell, mesh and strain; the two theories |
| Volume expansion, quasi-harmonic over volume (10⁻⁶/K) | 91.3 | ±28.2 | the two theories; the fit's range |
| Grüneisen parameter, αBV/Cv | 0.85 | ±0.37 | supercell, mesh and strain; the two theories |
| Cp (J/(K mol of atoms)) | 19.50 | ±0.33 | supercell, mesh and strain; the expansion's bar |
| Vibrational entropy (J/(K mol of atoms)) | 21.12 | ±0.05 | supercell, mesh and strain |
| Static bulk modulus (GPa) | 36.0 | ±0.1 | supercell, mesh and strain |
| Bulk modulus, quasi-harmonic over volume (GPa) | 28.3 | ±0.8 | the fit's range |
| Cp (J/(g K)) | 0.995 | ±0.017 | supercell, mesh and strain; the expansion's bar |
| Debye temperature of the hot limit, from the mean square frequency (K) | 774 | not calculated | nothing |

The linear expansion of S15 at 300 K, to first order and in 10⁻⁶/K, is:

| Run | Along a | Along b | Along c | Least principal value | Middle | Greatest |
| --- | --- | --- | --- | --- | --- | --- |
| Main | 22.0 | 19.7 | 23.5 | −1.3 | 18.0 | 46.7 |
| Repeated with other settings | 18.6 | 23.8 | 18.0 | 8.8 | 17.6 | 34.7 |

As a test, six supercells were drawn from the harmonic phonons' own distribution of displacements, with zero-point motion. This is the rms force that the harmonic constants miss in them, as a share of the whole, at the first of 100, 300 and 600 K where it passes 40%. The test's supercell is smaller than the phonons', and has harmonic constants of its own. A large share need not shift an element's mean frequency much.

| T (K) | All atoms of S15 | Li | O | F | Na | Si | K |
| --- | --- | --- | --- | --- | --- | --- | --- |
| 300 | 31% | 39% | 28% | 34% | 58% | 22% | 41% |
| 600 | 48% | 56% | 43% | 51% | 73% | 29% | 57% |

No bar covers anharmonicity beyond the quasi-harmonic level or the functional's error. With the force constants interpolated between the supercell's own wave vectors, S15 has imaginary modes down to 0.53i THz, which are left out of any sum that meets them. At q = (1/2, 0, 0) in the conventional cell's reciprocal axes, interpolation gives 0.53i THz, and a supercell that holds that wave vector gives 0.44i THz. So the structure may distort when cold, and values that hang on the lowest modes are unsure. In S15 48% of the rms force at 600 K isn't harmonic, so its values at that temperature and above are rough. For Na in S15 58% of the rms force isn't harmonic at 300 K, so that element's motion is rough from there. No separate long-range electric term is added to the phonons, so the splitting of longitudinal from transverse optical modes is missing at Γ and rough near it. Values above room temperature assume that the phase survives.

The route over volume fits a parabola to the phonons' free energy and entropy. On the same volumes, other polynomials give:

| T (K) | Fit | Volume expansion (10⁻⁶/K) | Bulk modulus (GPa) |
| --- | --- | --- | --- |
| 300 | Parabola, as above | 91.3 | 28.3 |
| 300 | Cubic | 74.8 | 33.2 |
| 300 | Quartic | 61.6 | 39.8 |

So these quasi-harmonic values hang on the fit's order, which no bar covers. The higher orders also follow the noise more, so they don't replace the parabola's.

## Thermal conductivity of the lattice of polymorph S15

The phonons here are calculated in the learned interatomic potential that was used for the structure search.

Phonons carry heat in two ways. Each mode travels as a particle until it is scattered, which gives κ = Σ c·v·v·τ/V from its heat capacity c, group velocity v and lifetime τ. Where branches lie closer together than their widths, heat also passes between them like a wave. That second part, the coherence, comes from the terms of the Green–Kubo formula that join two different branches at one wave vector, each weighted by a Lorentzian of their difference in frequency with the sum of their widths. It is negligible in simple crystals, but its share grows with temperature, and it can dominate in large or soft cells. Both need the modes' widths, and so the cubic part of the energy.

### Polymorph S15

The structure (63 atoms in the primitive cell) is at rest in the potential, and its harmonic constants come from a supercell of 3402 atoms.

#### How anharmonic it is

Six supercells were drawn at each temperature from the harmonic phonons' own distribution of displacements, with zero-point motion and without modes under 0.3 THz. The measure is the rms of the force that the harmonic constants miss, over the rms of the whole force. The test's supercell is smaller than the phonons', and has harmonic constants of its own. Perturbation theory is taken here to be rough where that passes 0.4.

| T (K) | All atoms | Li | O | F | Na | Si | K |
| --- | --- | --- | --- | --- | --- | --- | --- |
| 100 | 0.206 | 0.301 | 0.135 | 0.231 | 0.299 | 0.172 | 0.274 |
| 300 | 0.314 | 0.388 | 0.277 | 0.341 | 0.583 | 0.221 | 0.410 |
| 600 | 0.475 | 0.562 | 0.435 | 0.512 | 0.728 | 0.287 | 0.568 |

#### Third-order force constants

Each atom of the primitive cell was moved by ±0.03 Å along each axis, together with each atom within 5.20 Å of it, in a supercell of 189 atoms. That took 115,452 supercells. From the force F on a third atom, Φ = −[F(+,+) − F(+,−) − F(−,+) + F(−,−)]/(4h²), where h is the step. The constants were kept for the 80,517 ordered sets of three atoms, the first in the primitive cell, that all lie within that range of one another. They should not depend on the order of the three, and averaging over the orders changed them by 0.66%. They should also sum to zero over any one atom, since moving the whole crystal costs nothing. The cut-off breaks that rule slightly, and restoring it changed them by 0.45%.

#### Widths

A mode decays into two others, or merges with one, at a rate given by the golden rule, and its width is that rate over 2π. The sum runs over a mesh of 48 wave vectors, of which 26 are distinct, with tetrahedra for the conservation of energy. Natural isotopes add a width that doesn't depend on temperature. Widths here are full widths in THz, and a lifetime is τ = 1/(2π × width). These are the optical modes at Γ. The rule fails for a mode that is wider than its frequency, and overstates the isotopes' width in a flat branch. No separate long-range electric term is added to the phonons, so the splitting of longitudinal from transverse optical modes is missing at Γ and rough near it.

| Mode | THz | Width at 100 K | 300 K | 600 K | From isotopes | Lifetime at 300 K (ps) |
| --- | --- | --- | --- | --- | --- | --- |
| 4 | 1.22 | 0.8355 | overdamped | overdamped | 0.0000 | overdamped |
| 5 | 1.40 | 0.2880 | 0.8916 | overdamped | 0.0000 | 0.179 |
| 6 | 1.52 | 0.2375 | 0.7520 | 1.5153 | 0.0000 | 0.212 |
| 7 | 1.66 | 0.1221 | 0.4009 | 0.8122 | 0.0000 | 0.397 |
| 8 | 1.75 | 0.3177 | 0.9871 | overdamped | 0.0000 | 0.161 |
| 9 | 1.92 | 0.2359 | 0.7429 | 1.4960 | 0.0001 | 0.214 |
| 10 | 1.99 | 0.1499 | 0.4858 | 0.9832 | 0.0001 | 0.328 |
| 11 | 2.11 | 0.4881 | 1.5014 | overdamped | 0.0002 | 0.106 |
| 12 | 2.21 | 0.1339 | 0.4432 | 0.8999 | 0.0001 | 0.359 |
| 13 | 2.31 | 0.1316 | 0.4229 | 0.8547 | 0.0001 | 0.376 |
| 14 | 2.41 | 0.1207 | 0.3936 | 0.7976 | 0.0001 | 0.404 |
| 15 | 2.46 | 0.3712 | 1.1647 | 2.3440 | 0.0000 | 0.137 |
| 16 | 2.57 | 0.3399 | 1.0581 | 2.1287 | 0.0001 | 0.150 |
| 17 | 2.64 | 0.2473 | 0.7785 | 1.5684 | 0.0002 | 0.204 |
| 18 | 2.71 | 0.2524 | 0.7976 | 1.6099 | 0.0002 | 0.199 |
| 19 | 2.78 | 0.2698 | 0.8505 | 1.7132 | 0.0001 | 0.187 |
| 20 | 2.83 | 0.1690 | 0.5471 | 1.1075 | 0.0001 | 0.291 |
| 21 | 2.90 | 0.3581 | 1.1379 | 2.2945 | 0.0001 | 0.140 |
| 22 | 2.96 | 0.2211 | 0.7029 | 1.4180 | 0.0007 | 0.226 |
| 23 | 3.05 | 0.1372 | 0.4492 | 0.9105 | 0.0001 | 0.354 |
| 24 | 3.21 | 0.3386 | 1.0581 | 2.1299 | 0.0003 | 0.150 |
| 25 | 3.24 | 0.2125 | 0.6849 | 1.3852 | 0.0005 | 0.232 |
| 26 | 3.33 | 0.2531 | 0.8114 | 1.6397 | 0.0003 | 0.196 |
| 27 | 3.41 | 0.2191 | 0.7041 | 1.4230 | 0.0008 | 0.226 |
| 28 | 3.49 | 0.3065 | 0.9775 | 1.9729 | 0.0005 | 0.163 |
| 29 | 3.56 | 0.2404 | 0.7701 | 1.5570 | 0.0002 | 0.207 |
| 30 | 3.61 | 0.1600 | 0.5234 | 1.0624 | 0.0001 | 0.304 |
| 31 | 3.65 | 0.1729 | 0.5485 | 1.1075 | 0.0010 | 0.290 |
| 32 | 3.69 | 0.2321 | 0.7262 | 1.4633 | 0.0000 | 0.219 |
| 33 | 3.85 | 0.5010 | 1.5706 | 3.1640 | 0.0002 | 0.101 |
| 34 | 3.88 | 0.3108 | 0.9897 | 1.9984 | 0.0003 | 0.161 |
| 35 | 3.99 | 0.2591 | 0.8363 | 1.6935 | 0.0007 | 0.190 |
| 36 | 4.14 | 0.1930 | 0.6174 | 1.2493 | 0.0006 | 0.258 |
| 37 | 4.20 | 0.6279 | 1.9689 | 3.9656 | 0.0002 | 0.0808 |
| 38 | 4.28 | 0.3537 | 1.1143 | 2.2459 | 0.0002 | 0.143 |
| 39 | 4.32 | 0.4409 | 1.4024 | 2.8320 | 0.0004 | 0.113 |
| 40 | 4.44 | 0.2169 | 0.6940 | 1.4054 | 0.0003 | 0.229 |
| 41 | 4.50 | 0.1988 | 0.6331 | 1.2815 | 0.0005 | 0.251 |
| 42 | 4.57 | 0.5008 | 1.5292 | 3.0709 | 0.0005 | 0.104 |
| 43 | 4.65 | 0.6223 | 1.9116 | 3.8430 | 0.0003 | 0.0832 |
| 44 | 4.69 | 0.2590 | 0.8149 | 1.6453 | 0.0001 | 0.195 |
| 45 | 4.82 | 0.2306 | 0.7259 | 1.4673 | 0.0001 | 0.219 |
| 46 | 4.87 | 0.2892 | 0.9433 | 1.9142 | 0.0011 | 0.169 |
| 47 | 4.95 | 0.2305 | 0.7379 | 1.4942 | 0.0000 | 0.216 |
| 48 | 5.00 | 0.2910 | 0.9261 | 1.8736 | 0.0012 | 0.172 |
| 49 | 5.12 | 0.2984 | 0.9490 | 1.9216 | 0.0001 | 0.168 |
| 50 | 5.23 | 0.1733 | 0.5386 | 1.0896 | 0.0004 | 0.295 |
| 51 | 5.25 | 0.4982 | 1.5308 | 3.0789 | 0.0003 | 0.104 |
| 52 | 5.33 | 0.2528 | 0.8018 | 1.6248 | 0.0005 | 0.198 |
| 53 | 5.43 | 0.5174 | 1.6077 | 3.2386 | 0.0003 | 0.0990 |
| 54 | 5.57 | 0.3441 | 1.0734 | 2.1687 | 0.0003 | 0.148 |
| 55 | 5.61 | 0.4337 | 1.3632 | 2.7565 | 0.0018 | 0.117 |
| 56 | 5.78 | 0.3773 | 1.1608 | 2.3395 | 0.0014 | 0.137 |
| 57 | 5.83 | 0.1632 | 0.5373 | 1.1000 | 0.0005 | 0.296 |
| 58 | 5.86 | 0.5528 | 1.7062 | 3.4388 | 0.0002 | 0.0933 |
| 59 | 5.96 | 0.2338 | 0.7334 | 1.4864 | 0.0002 | 0.217 |
| 60 | 6.03 | 0.2271 | 0.7233 | 1.4689 | 0.0005 | 0.220 |
| 61 | 6.09 | 0.4694 | 1.4339 | 2.8857 | 0.0015 | 0.111 |
| 62 | 6.19 | 0.3478 | 1.0889 | 2.2042 | 0.0004 | 0.146 |
| 63 | 6.30 | 0.2235 | 0.7187 | 1.4650 | 0.0006 | 0.221 |
| 64 | 6.45 | 0.2040 | 0.6409 | 1.3017 | 0.0015 | 0.248 |
| 65 | 6.53 | 0.1993 | 0.5991 | 1.2097 | 0.0004 | 0.265 |
| 66 | 6.60 | 0.2696 | 0.8222 | 1.6601 | 0.0006 | 0.193 |
| 67 | 6.67 | 0.2642 | 0.8103 | 1.6396 | 0.0024 | 0.196 |
| 68 | 6.82 | 0.3021 | 0.9208 | 1.8626 | 0.0016 | 0.173 |
| 69 | 6.83 | 0.2022 | 0.6318 | 1.2867 | 0.0013 | 0.251 |
| 70 | 6.91 | 0.3092 | 0.9539 | 1.9297 | 0.0010 | 0.167 |
| 71 | 7.17 | 0.2365 | 0.7343 | 1.4940 | 0.0005 | 0.217 |
| 72 | 7.27 | 0.1789 | 0.5656 | 1.1551 | 0.0008 | 0.281 |
| 73 | 7.42 | 0.2997 | 0.9188 | 1.8623 | 0.0019 | 0.173 |
| 74 | 7.45 | 0.4489 | 1.4201 | 2.8921 | 0.0057 | 0.112 |
| 75 | 7.50 | 0.2733 | 0.8567 | 1.7462 | 0.0017 | 0.185 |
| 76 | 7.59 | 0.1954 | 0.6012 | 1.2217 | 0.0057 | 0.262 |
| 77 | 7.70 | 0.2066 | 0.6740 | 1.3907 | 0.0067 | 0.234 |
| 78 | 7.81 | 0.1876 | 0.5685 | 1.1506 | 0.0000 | 0.280 |
| 79 | 8.00 | 0.2531 | 0.7833 | 1.5920 | 0.0097 | 0.201 |
| 80 | 8.08 | 0.2795 | 0.9390 | 1.9422 | 0.0138 | 0.167 |
| 81 | 8.11 | 0.3227 | 0.9761 | 1.9853 | 0.0185 | 0.160 |
| 82 | 8.14 | 0.2745 | 0.8254 | 1.6657 | 0.0012 | 0.193 |
| 83 | 8.38 | 0.1558 | 0.4567 | 0.9252 | 0.0033 | 0.346 |
| 84 | 8.42 | 0.2890 | 0.8752 | 1.7685 | 0.0008 | 0.182 |
| 85 | 8.48 | 0.1844 | 0.5797 | 1.1915 | 0.0068 | 0.271 |
| 86 | 8.57 | 0.2811 | 0.8717 | 1.7718 | 0.0079 | 0.181 |
| 87 | 8.65 | 0.2303 | 0.6819 | 1.3786 | 0.0071 | 0.231 |
| 88 | 8.68 | 0.1896 | 0.5728 | 1.1604 | 0.0016 | 0.277 |
| 89 | 8.79 | 0.2022 | 0.5877 | 1.1896 | 0.0005 | 0.271 |
| 90 | 8.91 | 0.2069 | 0.6119 | 1.2379 | 0.0035 | 0.259 |
| 91 | 8.94 | 0.3654 | 1.0125 | 2.0268 | 0.0074 | 0.156 |
| 92 | 9.07 | 0.3915 | 1.0719 | 2.1480 | 0.0180 | 0.146 |
| 93 | 9.17 | 0.2096 | 0.5819 | 1.1674 | 0.0054 | 0.271 |
| 94 | 9.20 | 0.2173 | 0.6027 | 1.2088 | 0.0000 | 0.264 |
| 95 | 9.28 | 0.2064 | 0.5724 | 1.1476 | 0.0007 | 0.278 |
| 96 | 9.52 | 0.3220 | 0.9265 | 1.8650 | 0.0145 | 0.169 |
| 97 | 9.69 | 0.2123 | 0.5987 | 1.2016 | 0.0049 | 0.264 |
| 98 | 9.83 | 0.1724 | 0.4841 | 0.9749 | 0.0035 | 0.326 |
| 99 | 10.08 | 0.2688 | 0.8033 | 1.6469 | 0.1459 | 0.168 |
| 100 | 10.36 | 0.3527 | 1.0221 | 2.0570 | 0.0033 | 0.155 |
| 101 | 10.61 | 0.3669 | 0.9639 | 1.9139 | 0.0367 | 0.159 |
| 102 | 10.73 | 0.2292 | 0.6149 | 1.2265 | 0.0293 | 0.247 |
| 103 | 10.75 | 0.3119 | 0.8499 | 1.6923 | 0.0014 | 0.187 |
| 104 | 10.85 | 0.2060 | 0.5485 | 1.0953 | 0.0138 | 0.283 |
| 105 | 10.92 | 0.2057 | 0.5732 | 1.1486 | 0.0002 | 0.278 |
| 106 | 10.98 | 0.1736 | 0.4547 | 0.9026 | 0.0013 | 0.349 |
| 107 | 11.16 | 0.1703 | 0.4367 | 0.8659 | 0.0157 | 0.352 |
| 108 | 11.26 | 0.1569 | 0.4496 | 0.9082 | 0.0019 | 0.352 |
| 109 | 11.39 | 0.2227 | 0.5900 | 1.1772 | 0.0508 | 0.248 |
| 110 | 11.66 | 0.1501 | 0.3772 | 0.7458 | 0.0112 | 0.410 |
| 111 | 11.77 | 0.1716 | 0.4503 | 0.8960 | 0.0046 | 0.350 |
| 112 | 11.82 | 0.2573 | 0.6679 | 1.3300 | 0.0207 | 0.231 |
| 113 | 12.00 | 0.1865 | 0.5001 | 1.0009 | 0.0457 | 0.292 |
| 114 | 12.04 | 0.1525 | 0.3861 | 0.7627 | 0.0036 | 0.408 |
| 115 | 12.26 | 0.2649 | 0.6228 | 1.2139 | 0.0017 | 0.255 |
| 116 | 12.48 | 0.1945 | 0.5043 | 1.0029 | 0.0586 | 0.283 |
| 117 | 12.62 | 0.1828 | 0.4689 | 0.9325 | 0.0699 | 0.295 |
| 118 | 12.80 | 0.2355 | 0.6344 | 1.2694 | 0.2612 | 0.178 |
| 119 | 13.08 | 0.1519 | 0.4118 | 0.8254 | 0.0682 | 0.332 |
| 120 | 13.23 | 0.1804 | 0.4762 | 0.9473 | 0.0158 | 0.323 |
| 121 | 13.28 | 0.1740 | 0.4538 | 0.9012 | 0.0672 | 0.305 |
| 122 | 13.31 | 0.2518 | 0.6812 | 1.3639 | 0.0080 | 0.231 |
| 123 | 13.52 | 0.1133 | 0.3163 | 0.6383 | 0.0100 | 0.488 |
| 124 | 13.56 | 0.1347 | 0.3380 | 0.6721 | 0.0003 | 0.471 |
| 125 | 13.63 | 0.1500 | 0.3871 | 0.7700 | 0.0064 | 0.404 |
| 126 | 13.67 | 0.1461 | 0.3636 | 0.7177 | 0.0095 | 0.427 |
| 127 | 13.79 | 0.1535 | 0.3973 | 0.7913 | 0.0733 | 0.338 |
| 128 | 13.87 | 0.1652 | 0.4216 | 0.8366 | 0.0198 | 0.361 |
| 129 | 13.94 | 0.2106 | 0.5278 | 1.0428 | 0.0458 | 0.277 |
| 130 | 13.98 | 0.1380 | 0.3532 | 0.6997 | 0.0020 | 0.448 |
| 131 | 14.11 | 0.1491 | 0.3883 | 0.7760 | 0.0545 | 0.359 |
| 132 | 14.15 | 0.1194 | 0.3119 | 0.6216 | 0.0149 | 0.487 |
| 133 | 14.20 | 0.2088 | 0.5528 | 1.1005 | 0.0089 | 0.283 |
| 134 | 14.35 | 0.2379 | 0.5988 | 1.1833 | 0.0711 | 0.238 |
| 135 | 14.39 | 0.1472 | 0.4099 | 0.8277 | 0.0141 | 0.375 |
| 136 | 14.50 | 0.2248 | 0.5634 | 1.1127 | 0.0283 | 0.269 |
| 137 | 14.53 | 0.2271 | 0.5396 | 1.0609 | 0.0047 | 0.292 |
| 138 | 14.58 | 0.1531 | 0.4081 | 0.8193 | 0.0008 | 0.389 |
| 139 | 14.61 | 0.1692 | 0.4611 | 0.9254 | 0.0287 | 0.325 |
| 140 | 14.73 | 0.3501 | 0.8712 | 1.7148 | 0.0474 | 0.173 |
| 141 | 14.80 | 0.3163 | 0.6947 | 1.3404 | 0.0303 | 0.220 |
| 142 | 14.91 | 0.1181 | 0.3257 | 0.6595 | 0.0124 | 0.471 |
| 143 | 14.94 | 0.2752 | 0.7397 | 1.4727 | 0.1076 | 0.188 |
| 144 | 15.03 | 0.1758 | 0.4487 | 0.8911 | 0.0469 | 0.321 |
| 145 | 15.06 | 0.2229 | 0.5506 | 1.0897 | 0.0075 | 0.285 |
| 146 | 15.12 | 0.2843 | 0.6987 | 1.3814 | 0.0176 | 0.222 |
| 147 | 15.43 | 0.2566 | 0.6237 | 1.2258 | 0.0326 | 0.242 |
| 148 | 15.68 | 0.2639 | 0.7065 | 1.4046 | 0.0350 | 0.215 |
| 149 | 15.77 | 0.3107 | 0.7764 | 1.5298 | 0.0000 | 0.205 |
| 150 | 15.92 | 0.2335 | 0.5637 | 1.1073 | 0.0036 | 0.281 |
| 151 | 16.03 | 0.1318 | 0.3106 | 0.6069 | 0.0010 | 0.511 |
| 152 | 16.25 | 0.4213 | 1.0389 | 2.0353 | 0.0026 | 0.153 |
| 153 | 16.34 | 0.1755 | 0.3887 | 0.7501 | 0.0080 | 0.401 |
| 154 | 16.36 | 0.2478 | 0.5891 | 1.1530 | 0.0118 | 0.265 |
| 155 | 16.44 | 0.1804 | 0.4184 | 0.8149 | 0.0086 | 0.373 |
| 156 | 16.63 | 0.3008 | 0.7103 | 1.3806 | 0.0132 | 0.220 |
| 157 | 16.91 | 0.6181 | 1.6718 | 3.3067 | 0.1930 | 0.0853 |
| 158 | 17.19 | 0.6009 | 1.4867 | 2.9031 | 0.2127 | 0.0937 |
| 159 | 17.29 | 0.4431 | 1.1032 | 2.1572 | 0.3262 | 0.111 |
| 160 | 17.41 | 1.1579 | 3.1335 | 6.1846 | 0.1452 | 0.0485 |
| 161 | 17.50 | 0.3264 | 0.7506 | 1.4510 | 0.0543 | 0.198 |
| 162 | 17.73 | 0.5240 | 1.2826 | 2.5006 | 0.0000 | 0.124 |
| 163 | 18.12 | 0.6948 | 1.7471 | 3.4153 | 0.0000 | 0.0911 |
| 164 | 18.54 | 0.1772 | 0.3913 | 0.7558 | 0.0150 | 0.392 |
| 165 | 18.70 | 0.4824 | 1.1904 | 2.3192 | 0.1355 | 0.120 |
| 166 | 18.77 | 0.3202 | 0.7357 | 1.4193 | 0.0000 | 0.216 |
| 167 | 19.03 | 0.3354 | 0.7469 | 1.4308 | 0.0294 | 0.205 |
| 168 | 19.30 | 0.2288 | 0.5110 | 1.0043 | 0.0752 | 0.272 |
| 169 | 19.34 | 0.3144 | 0.6896 | 1.3281 | 0.0124 | 0.227 |
| 170 | 19.54 | 0.2864 | 0.6411 | 1.2289 | 0.0044 | 0.247 |
| 171 | 19.81 | 0.5215 | 1.3045 | 2.5425 | 0.5702 | 0.0849 |
| 172 | 20.28 | 0.1590 | 0.3287 | 0.6226 | 0.0148 | 0.463 |
| 173 | 20.79 | 0.3594 | 0.9563 | 1.8849 | 0.0096 | 0.165 |
| 174 | 21.10 | 0.4385 | 1.1725 | 2.3126 | 0.0010 | 0.136 |
| 175 | 21.23 | 0.2471 | 0.5341 | 1.0188 | 0.0285 | 0.283 |
| 176 | 21.31 | 0.3126 | 0.6953 | 1.3306 | 0.0916 | 0.202 |
| 177 | 21.44 | 0.2093 | 0.4572 | 0.8724 | 0.0987 | 0.286 |
| 178 | 21.91 | 0.1754 | 0.3872 | 0.7398 | 0.0631 | 0.353 |
| 179 | 22.15 | 0.2653 | 0.5160 | 0.9595 | 0.0319 | 0.290 |
| 180 | 22.32 | 0.2584 | 0.5571 | 1.0587 | 0.0103 | 0.281 |
| 181 | 22.52 | 0.2635 | 0.5090 | 0.9465 | 0.0497 | 0.285 |
| 182 | 22.98 | 0.2478 | 0.4813 | 0.8943 | 0.0000 | 0.331 |
| 183 | 23.18 | 0.2392 | 0.4709 | 0.8749 | 0.0328 | 0.316 |
| 184 | 23.35 | 0.1851 | 0.3529 | 0.6527 | 0.0104 | 0.438 |
| 185 | 23.63 | 0.1751 | 0.3038 | 0.5493 | 0.0242 | 0.485 |
| 186 | 24.44 | 0.1957 | 0.3679 | 0.6738 | 0.0000 | 0.433 |
| 187 | 29.08 | 0.2434 | 0.3812 | 0.6594 | 0.0000 | 0.417 |
| 188 | 30.01 | 0.4084 | 0.9435 | 1.8053 | 0.0000 | 0.169 |
| 189 | 30.16 | 0.2552 | 0.4064 | 0.7045 | 0.0675 | 0.336 |

Over the whole mesh at 300 K, with the branches numbered by frequency and the means weighted by heat capacity:

| Branch | Mean THz | Heat capacity (kJ/(m³ K)) | Mean speed (km/s) | Mean width (THz) | Particle conductivity (mW/(m K)) |
| --- | --- | --- | --- | --- | --- |
| 1 | 0.61 | 16.7 | 1.435 | overdamped | 2.4 |
| 2 | 1.07 | 18.2 | 1.113 | 0.6740 | 5.6 |
| 3 | 1.25 | 18.2 | 0.971 | 0.6379 | 3.9 |
| 4 | 1.42 | 18.6 | 0.668 | 0.6124 | 1.1 |
| 5 | 1.56 | 18.6 | 0.666 | 0.5010 | 1.2 |
| 6 | 1.67 | 18.5 | 0.510 | 0.4899 | 0.7 |
| 7 | 1.77 | 18.5 | 0.530 | 0.5249 | 0.8 |
| 8 | 1.85 | 18.5 | 0.498 | 0.5623 | 0.7 |
| 9 | 1.95 | 18.5 | 0.519 | 0.5748 | 0.7 |
| 10 | 2.04 | 18.5 | 0.471 | 0.5704 | 0.5 |
| 11 | 2.13 | 18.5 | 0.494 | 0.5383 | 0.7 |
| 12 | 2.21 | 18.5 | 0.387 | 0.6456 | 0.4 |
| 13 | 2.32 | 18.4 | 0.377 | 0.6622 | 0.3 |
| 14 | 2.41 | 18.4 | 0.434 | 0.6000 | 0.5 |
| 15 | 2.49 | 18.4 | 0.355 | 0.6420 | 0.2 |
| 16 | 2.58 | 18.4 | 0.377 | 0.6964 | 0.3 |
| 17 | 2.66 | 18.4 | 0.338 | 0.6230 | 0.2 |
| 18 | 2.72 | 18.4 | 0.346 | 0.7455 | 0.2 |
| 19 | 2.82 | 18.3 | 0.349 | 0.7741 | 0.2 |
| 20 | 2.89 | 18.3 | 0.285 | 0.7065 | 0.2 |
| 21 | 2.96 | 18.3 | 0.323 | 0.7392 | 0.2 |
| 22 | 3.03 | 18.3 | 0.319 | 0.8206 | 0.2 |
| 23 | 3.10 | 18.3 | 0.293 | 0.8192 | 0.1 |
| 24 | 3.18 | 18.3 | 0.277 | 0.7983 | 0.1 |
| 25 | 3.24 | 18.2 | 0.329 | 0.7813 | 0.2 |
| 26 | 3.30 | 18.2 | 0.276 | 0.7786 | 0.1 |
| 27 | 3.35 | 18.2 | 0.284 | 0.7900 | 0.1 |
| 28 | 3.42 | 18.2 | 0.312 | 0.8501 | 0.2 |
| 29 | 3.50 | 18.2 | 0.308 | 0.8191 | 0.1 |
| 30 | 3.58 | 18.1 | 0.256 | 0.7839 | 0.1 |
| 31 | 3.65 | 18.1 | 0.274 | 0.8544 | 0.1 |
| 32 | 3.73 | 18.1 | 0.274 | 0.8886 | 0.1 |
| 33 | 3.80 | 18.1 | 0.302 | 1.0926 | 0.1 |
| 34 | 3.89 | 18.1 | 0.331 | 0.9864 | 0.2 |
| 35 | 3.99 | 18.0 | 0.337 | 0.8349 | 0.2 |
| 36 | 4.10 | 18.0 | 0.330 | 0.8787 | 0.2 |
| 37 | 4.18 | 18.0 | 0.340 | 1.0134 | 0.2 |
| 38 | 4.26 | 17.9 | 0.322 | 1.0645 | 0.1 |
| 39 | 4.35 | 17.9 | 0.321 | 1.0178 | 0.1 |
| 40 | 4.41 | 17.9 | 0.274 | 1.1452 | 0.1 |
| 41 | 4.48 | 17.9 | 0.286 | 1.1204 | 0.1 |
| 42 | 4.55 | 17.8 | 0.240 | 1.2137 | 0.1 |
| 43 | 4.61 | 17.8 | 0.271 | 1.2544 | 0.1 |
| 44 | 4.69 | 17.8 | 0.317 | 1.3032 | 0.1 |
| 45 | 4.77 | 17.8 | 0.337 | 1.0497 | 0.1 |
| 46 | 4.85 | 17.7 | 0.279 | 0.9195 | 0.1 |
| 47 | 4.92 | 17.7 | 0.237 | 0.9205 | 0.1 |
| 48 | 5.00 | 17.7 | 0.259 | 0.9077 | 0.1 |
| 49 | 5.09 | 17.7 | 0.270 | 0.9071 | 0.1 |
| 50 | 5.19 | 17.6 | 0.299 | 0.8716 | 0.1 |
| 51 | 5.29 | 17.6 | 0.270 | 1.0663 | 0.1 |
| 52 | 5.37 | 17.5 | 0.276 | 1.1883 | 0.1 |
| 53 | 5.44 | 17.5 | 0.272 | 1.2512 | 0.1 |
| 54 | 5.53 | 17.5 | 0.251 | 1.2617 | 0.1 |
| 55 | 5.62 | 17.4 | 0.302 | 1.2308 | 0.1 |
| 56 | 5.71 | 17.4 | 0.307 | 1.1789 | 0.1 |
| 57 | 5.80 | 17.4 | 0.246 | 0.9852 | 0.1 |
| 58 | 5.89 | 17.3 | 0.233 | 1.1069 | 0.1 |
| 59 | 5.99 | 17.3 | 0.272 | 1.0148 | 0.1 |
| 60 | 6.10 | 17.2 | 0.345 | 0.8711 | 0.2 |
| 61 | 6.18 | 17.2 | 0.351 | 1.0651 | 0.2 |
| 62 | 6.27 | 17.2 | 0.302 | 0.9426 | 0.1 |
| 63 | 6.36 | 17.1 | 0.317 | 0.8546 | 0.1 |
| 64 | 6.45 | 17.1 | 0.293 | 0.8719 | 0.1 |
| 65 | 6.53 | 17.0 | 0.272 | 0.7710 | 0.1 |
| 66 | 6.61 | 17.0 | 0.287 | 0.7850 | 0.1 |
| 67 | 6.70 | 17.0 | 0.281 | 0.7360 | 0.1 |
| 68 | 6.80 | 16.9 | 0.281 | 0.6752 | 0.1 |
| 69 | 6.89 | 16.9 | 0.261 | 0.7089 | 0.1 |
| 70 | 7.00 | 16.8 | 0.329 | 0.7157 | 0.2 |
| 71 | 7.13 | 16.8 | 0.226 | 0.7445 | 0.1 |
| 72 | 7.24 | 16.7 | 0.287 | 0.7980 | 0.1 |
| 73 | 7.34 | 16.6 | 0.280 | 0.8681 | 0.1 |
| 74 | 7.46 | 16.6 | 0.266 | 0.7937 | 0.1 |
| 75 | 7.58 | 16.5 | 0.258 | 0.8205 | 0.1 |
| 76 | 7.65 | 16.5 | 0.238 | 0.8155 | 0.1 |
| 77 | 7.74 | 16.4 | 0.290 | 0.8655 | 0.1 |
| 78 | 7.88 | 16.4 | 0.251 | 0.8664 | 0.1 |
| 79 | 8.00 | 16.3 | 0.330 | 0.9426 | 0.1 |
| 80 | 8.10 | 16.2 | 0.249 | 0.9907 | 0.1 |
| 81 | 8.20 | 16.2 | 0.297 | 0.8180 | 0.1 |
| 82 | 8.29 | 16.1 | 0.254 | 0.8672 | 0.1 |
| 83 | 8.38 | 16.1 | 0.213 | 0.8134 | 0.1 |
| 84 | 8.44 | 16.1 | 0.177 | 0.7567 | 0.1 |
| 85 | 8.49 | 16.0 | 0.182 | 0.7071 | 0.1 |
| 86 | 8.57 | 16.0 | 0.189 | 0.8562 | 0.0 |
| 87 | 8.66 | 15.9 | 0.204 | 0.7244 | 0.1 |
| 88 | 8.74 | 15.9 | 0.184 | 0.6509 | 0.1 |
| 89 | 8.86 | 15.8 | 0.203 | 0.7246 | 0.1 |
| 90 | 8.94 | 15.8 | 0.158 | 0.7344 | 0.0 |
| 91 | 9.02 | 15.7 | 0.215 | 0.7512 | 0.1 |
| 92 | 9.09 | 15.7 | 0.160 | 0.9162 | 0.0 |
| 93 | 9.17 | 15.6 | 0.150 | 0.6115 | 0.0 |
| 94 | 9.23 | 15.6 | 0.171 | 0.5810 | 0.1 |
| 95 | 9.32 | 15.5 | 0.269 | 0.5233 | 0.1 |
| 96 | 9.49 | 15.4 | 0.208 | 0.7368 | 0.1 |
| 97 | 9.70 | 15.3 | 0.110 | 0.6748 | 0.0 |
| 98 | 9.81 | 15.2 | 0.121 | 0.5140 | 0.0 |
| 99 | 10.07 | 15.1 | 0.218 | 0.9521 | 0.0 |
| 100 | 10.43 | 14.9 | 0.255 | 0.7987 | 0.1 |
| 101 | 10.60 | 14.8 | 0.171 | 0.6450 | 0.1 |
| 102 | 10.71 | 14.7 | 0.244 | 1.1050 | 0.1 |
| 103 | 10.81 | 14.6 | 0.164 | 0.6003 | 0.0 |
| 104 | 10.88 | 14.6 | 0.191 | 0.5895 | 0.1 |
| 105 | 10.97 | 14.5 | 0.132 | 0.5283 | 0.0 |
| 106 | 11.02 | 14.5 | 0.143 | 0.5000 | 0.0 |
| 107 | 11.16 | 14.4 | 0.116 | 0.5416 | 0.0 |
| 108 | 11.29 | 14.3 | 0.147 | 0.6861 | 0.0 |
| 109 | 11.40 | 14.2 | 0.147 | 0.6492 | 0.0 |
| 110 | 11.62 | 14.1 | 0.233 | 0.5902 | 0.1 |
| 111 | 11.73 | 14.0 | 0.131 | 0.4033 | 0.0 |
| 112 | 11.82 | 14.0 | 0.228 | 0.4329 | 0.1 |
| 113 | 12.01 | 13.8 | 0.157 | 0.4840 | 0.0 |
| 114 | 12.09 | 13.8 | 0.101 | 0.4880 | 0.0 |
| 115 | 12.26 | 13.7 | 0.106 | 0.5749 | 0.0 |
| 116 | 12.51 | 13.5 | 0.125 | 0.6276 | 0.0 |
| 117 | 12.64 | 13.4 | 0.132 | 0.7195 | 0.0 |
| 118 | 12.81 | 13.3 | 0.136 | 0.7314 | 0.0 |
| 119 | 13.06 | 13.1 | 0.185 | 0.6680 | 0.1 |
| 120 | 13.21 | 13.0 | 0.193 | 0.4235 | 0.1 |
| 121 | 13.29 | 13.0 | 0.125 | 0.3809 | 0.0 |
| 122 | 13.42 | 12.9 | 0.324 | 0.5452 | 0.2 |
| 123 | 13.51 | 12.8 | 0.194 | 0.4080 | 0.1 |
| 124 | 13.61 | 12.8 | 0.177 | 0.3519 | 0.1 |
| 125 | 13.67 | 12.7 | 0.165 | 0.3907 | 0.1 |
| 126 | 13.74 | 12.7 | 0.163 | 0.4072 | 0.1 |
| 127 | 13.79 | 12.6 | 0.156 | 0.4348 | 0.0 |
| 128 | 13.87 | 12.6 | 0.191 | 0.4398 | 0.1 |
| 129 | 13.94 | 12.5 | 0.137 | 0.4281 | 0.0 |
| 130 | 14.01 | 12.5 | 0.209 | 0.4648 | 0.1 |
| 131 | 14.11 | 12.4 | 0.139 | 0.4376 | 0.0 |
| 132 | 14.15 | 12.4 | 0.118 | 0.4382 | 0.0 |
| 133 | 14.21 | 12.3 | 0.138 | 0.4941 | 0.0 |
| 134 | 14.32 | 12.3 | 0.243 | 0.5259 | 0.1 |
| 135 | 14.41 | 12.2 | 0.154 | 0.5348 | 0.0 |
| 136 | 14.50 | 12.1 | 0.204 | 0.5253 | 0.1 |
| 137 | 14.55 | 12.1 | 0.162 | 0.4818 | 0.0 |
| 138 | 14.60 | 12.1 | 0.178 | 0.5117 | 0.1 |
| 139 | 14.66 | 12.0 | 0.241 | 0.5457 | 0.1 |
| 140 | 14.74 | 12.0 | 0.233 | 0.6430 | 0.1 |
| 141 | 14.82 | 11.9 | 0.241 | 0.5951 | 0.1 |
| 142 | 14.92 | 11.8 | 0.295 | 0.6213 | 0.1 |
| 143 | 14.98 | 11.8 | 0.226 | 0.6072 | 0.1 |
| 144 | 15.04 | 11.8 | 0.225 | 0.6041 | 0.1 |
| 145 | 15.11 | 11.7 | 0.257 | 0.6040 | 0.1 |
| 146 | 15.25 | 11.6 | 0.369 | 0.7448 | 0.1 |
| 147 | 15.47 | 11.5 | 0.275 | 0.7864 | 0.1 |
| 148 | 15.68 | 11.3 | 0.169 | 0.6722 | 0.0 |
| 149 | 15.84 | 11.2 | 0.185 | 0.7258 | 0.0 |
| 150 | 15.97 | 11.1 | 0.169 | 0.5341 | 0.0 |
| 151 | 16.07 | 11.1 | 0.184 | 0.4651 | 0.1 |
| 152 | 16.19 | 11.0 | 0.205 | 0.6630 | 0.1 |
| 153 | 16.30 | 10.9 | 0.268 | 0.5717 | 0.1 |
| 154 | 16.39 | 10.8 | 0.243 | 0.6441 | 0.1 |
| 155 | 16.53 | 10.7 | 0.416 | 0.7073 | 0.2 |
| 156 | 16.70 | 10.6 | 0.264 | 0.7958 | 0.1 |
| 157 | 16.91 | 10.5 | 0.395 | 1.4337 | 0.1 |
| 158 | 17.17 | 10.3 | 0.274 | 2.2326 | 0.0 |
| 159 | 17.29 | 10.2 | 0.311 | 2.7792 | 0.0 |
| 160 | 17.44 | 10.1 | 0.251 | 1.5817 | 0.0 |
| 161 | 17.60 | 10.0 | 0.348 | 1.7253 | 0.1 |
| 162 | 17.83 | 9.9 | 0.196 | 1.6842 | 0.0 |
| 163 | 18.22 | 9.6 | 0.205 | 1.8371 | 0.0 |
| 164 | 18.52 | 9.4 | 0.145 | 0.4369 | 0.0 |
| 165 | 18.66 | 9.3 | 0.250 | 1.0018 | 0.0 |
| 166 | 18.87 | 9.2 | 0.274 | 1.0477 | 0.1 |
| 167 | 19.11 | 9.0 | 0.314 | 0.6965 | 0.1 |
| 168 | 19.29 | 8.9 | 0.229 | 0.8069 | 0.0 |
| 169 | 19.44 | 8.8 | 0.360 | 0.5691 | 0.1 |
| 170 | 19.65 | 8.7 | 0.425 | 1.0272 | 0.1 |
| 171 | 19.90 | 8.5 | 0.404 | 1.3651 | 0.1 |
| 172 | 20.39 | 8.2 | 0.419 | 0.5448 | 0.2 |
| 173 | 20.91 | 7.9 | 0.636 | 0.7921 | 0.3 |
| 174 | 21.17 | 7.7 | 0.330 | 0.8616 | 0.1 |
| 175 | 21.30 | 7.7 | 0.280 | 0.7464 | 0.1 |
| 176 | 21.46 | 7.6 | 0.393 | 0.8295 | 0.1 |
| 177 | 21.67 | 7.5 | 0.376 | 0.7198 | 0.1 |
| 178 | 21.86 | 7.3 | 0.371 | 0.6138 | 0.1 |
| 179 | 22.17 | 7.2 | 0.665 | 0.5360 | 0.4 |
| 180 | 22.50 | 7.0 | 0.684 | 0.5075 | 0.4 |
| 181 | 22.83 | 6.8 | 0.675 | 0.5308 | 0.4 |
| 182 | 23.15 | 6.6 | 0.663 | 0.5187 | 0.4 |
| 183 | 23.45 | 6.5 | 0.494 | 0.4922 | 0.2 |
| 184 | 23.66 | 6.4 | 0.581 | 0.4363 | 0.4 |
| 185 | 23.96 | 6.2 | 1.034 | 0.4052 | 2.0 |
| 186 | 24.31 | 6.0 | 0.534 | 0.4418 | 0.3 |
| 187 | 29.29 | 3.8 | 0.484 | 0.4879 | 0.2 |
| 188 | 30.15 | 3.5 | 0.547 | 0.6348 | 0.1 |
| 189 | 30.51 | 3.4 | 1.155 | 0.5199 | 0.6 |

The heat capacity comes to 2.70 MJ/(m³ K), and the last column to 0.0397 W/(m K). The mean mode moves at 0.30 km/s. Weighted by the particle conductivity, the median speed is 0.81 km/s, the median lifetime 0.31 ps and the median mean free path 0.24 nm.

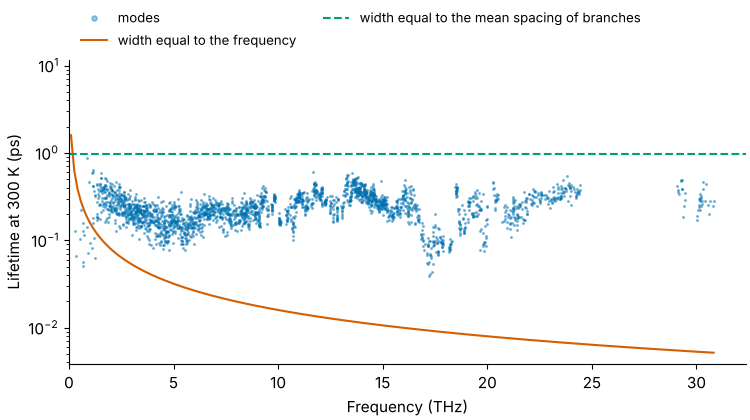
The lifetimes at 300 K of 2,500 modes of S15, picked at random from the mesh's distinct wave vectors. Modes below the dashed line overlap their neighbours, as do some above it where branches crowd. Below the solid line a mode would hardly oscillate, and 15 of those drawn lie there.

#### The conductivity

Conductivities are in W/(m K). x, y and z are the Cartesian axes in which the conventional cell's unit vectors are a = (1.000, 0.000, 0.000), b = (−0.058, 0.998, 0.000), c = (−0.119, −0.477, 0.871).

| T (K) | xx | yy | zz | yz | xz | xy | Mean as particles | Mean between branches | Mean in total | Width ÷ frequency, capped at 100%, mean by heat capacity |
| --- | --- | --- | --- | --- | --- | --- | --- | --- | --- | --- |
| 50 | 0.315 | 0.287 | 0.267 | −0.008 | −0.011 | −0.008 | 0.137 | 0.153 | 0.289 | 5.6% |
| 100 | 0.443 | 0.416 | 0.411 | −0.014 | −0.002 | −0.006 | 0.080 | 0.343 | 0.423 | 7.9% |
| 150 | 0.557 | 0.526 | 0.526 | −0.018 | 0.006 | −0.007 | 0.059 | 0.477 | 0.537 | 9.6% |
| 200 | 0.656 | 0.619 | 0.621 | −0.020 | 0.012 | −0.008 | 0.049 | 0.583 | 0.632 | 11.2% |
| 300 | 0.809 | 0.761 | 0.765 | −0.022 | 0.019 | −0.011 | 0.040 | 0.739 | 0.778 | 14.4% |
| 400 | 0.915 | 0.858 | 0.866 | −0.024 | 0.022 | −0.012 | 0.034 | 0.846 | 0.880 | 17.9% |
| 500 | 0.994 | 0.927 | 0.940 | −0.026 | 0.024 | −0.013 | 0.030 | 0.924 | 0.954 | 21.5% |
| 600 | 1.054 | 0.980 | 0.999 | −0.028 | 0.025 | −0.013 | 0.026 | 0.985 | 1.011 | 25.1% |
| 750 | 1.124 | 1.042 | 1.068 | −0.031 | 0.025 | −0.013 | 0.022 | 1.056 | 1.078 | 30.5% |
| 900 | 1.179 | 1.090 | 1.123 | −0.033 | 0.023 | −0.012 | 0.019 | 1.111 | 1.130 | 35.6% |

At 300 K the principal values are 0.740, 0.773 and 0.821, and the terms between branches give 95% of the mean. From 300 to 600 K the mean goes as T to the power 0.38, where particles with a classical heat capacity would give −1. The value at 50 K hangs on few modes, and is the least sure.

With the heat capacity C, the mean conductivity gives the diffusivity κ/C, which sets how fast a change of temperature spreads, and the effusivity √(κC), which sets how much heat a surface takes up.

| T (K) | κ (W/(m K)) | C (MJ/(m³ K)) | Diffusivity (mm²/s) | Effusivity (W √s/(m² K)) |
| --- | --- | --- | --- | --- |
| 100 | 0.423 | 1.18 | 0.358 | 710 |
| 300 | 0.778 | 2.70 | 0.288 | 1450 |
| 600 | 1.01 | 3.26 | 0.310 | 1810 |

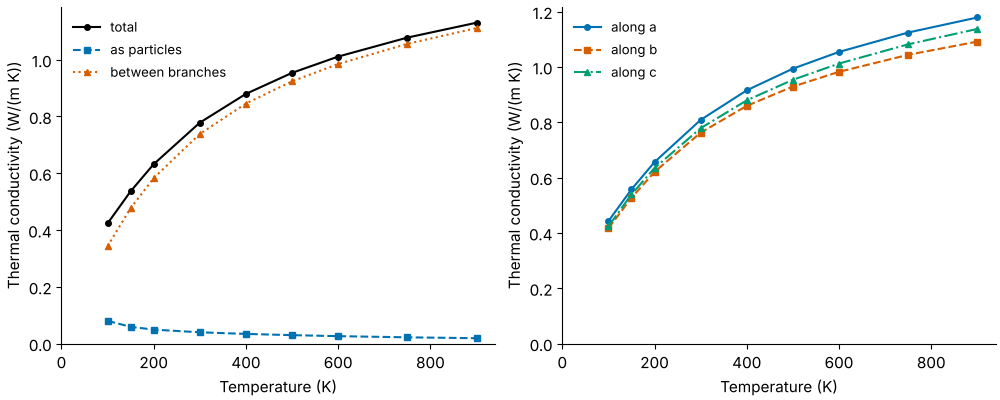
The lattice's thermal conductivity of S15, from the first run (on a mesh, with Lorentzian lines), as the mean over directions with its two parts (left), and in total along the conventional cell's axes (right).

#### Which phonons carry it

| Frequency (THz) | Particle conductivity at 300 K (mW/(m K)) |
| --- | --- |
| 0.00 to 1.55 | 13.5 |
| 1.55 to 3.10 | 7.6 |
| 3.10 to 4.65 | 2.6 |
| 4.65 to 6.20 | 1.8 |
| 6.20 to 7.75 | 1.9 |
| 7.75 to 9.30 | 1.3 |
| 9.30 to 10.85 | 0.5 |
| 10.85 to 12.41 | 0.5 |
| 12.41 to 13.96 | 0.8 |
| 13.96 to 15.51 | 1.3 |
| 15.51 to 17.06 | 0.7 |
| 17.06 to 18.61 | 0.2 |
| 18.61 to 20.16 | 0.6 |
| 20.16 to 21.71 | 0.8 |
| 21.71 to 23.26 | 1.8 |
| 23.26 to 24.81 | 2.9 |
| 24.81 to 26.36 | 0.0 |
| 26.36 to 27.91 | 0.0 |
| 27.91 to 29.46 | 0.2 |
| 29.46 to 31.01 | 0.8 |

| Mean free path up to (nm) | Share of the particle conductivity |
| --- | --- |
| 0.030 | 1.0% |
| 0.060 | 8.9% |
| 0.12 | 30.3% |
| 0.24 | 50.2% |
| 0.48 | 69.2% |
| 0.96 | 79.0% |
| 1.9 | 91.5% |

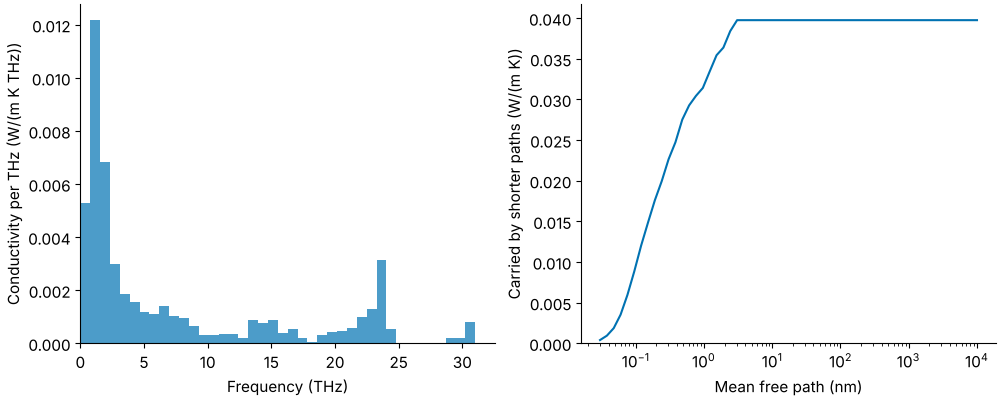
Which phonons of S15 carry the particle part of the conductivity at 300 K, by frequency (left) and accumulated over mean free path (right). Half of it comes from under 2.6 THz, and half from paths shorter than 0.24 nm.

Walls a distance L apart add a rate of about v/L to each mode. This is the mean conductivity with them, taking the terms between branches as unchanged, beside that of an isotopically pure crystal.

| T (K) | Large crystal | L = 10 nm | L = 30 nm | L = 100 nm | L = 1,000 nm | No isotopes |
| --- | --- | --- | --- | --- | --- | --- |
| 100 | 0.423 | 0.411 | 0.418 | 0.422 | 0.423 | 0.424 |
| 300 | 0.778 | 0.776 | 0.778 | 0.778 | 0.778 | 0.779 |
| 600 | 1.01 | 1.01 | 1.01 | 1.01 | 1.01 | 1.01 |

#### Convergence

At 300 K, as means over directions in W/(m K):

| Run | Wave vectors | Range of the constants (Å) | As particles | Between branches | Total |
| --- | --- | --- | --- | --- | --- |
| Main | 48 | 5.20 | 0.040 | 0.739 | 0.778 |
| Coarser mesh | 27 | 5.20 | 0.042 | 0.698 | 0.740 |
| Coarser mesh and shorter range | 27 | 4.27 | 0.037 | 0.732 | 0.769 |

The runs' differences give an error bar on the mean at 300 K. Where the finer mesh gives more, what a mesh misses is taken to go as its spacing.

| Source | Arithmetic | Change (W/(m K)) |
| --- | --- | --- |
| Mesh, carried on to an endless one | (0.778 − 0.740)/(∛(48/27) − 1) | 0.180 |
| Range of the constants | 0.769 − 0.740 | 0.029 |

The root of the sum of their squares is 0.182 W/(m K).

A finite mesh misses the longest sound waves, and relaxation times treat collisions that keep the crystal momentum as if they resisted the flow. Both tend to make the value too low, and leaving out four-phonon scattering and defects makes it too high.

### The polymorph's values

At 300 K the mean is 0.78 ± 0.18 W/(m K). That bar is the mean's alone, and covers the mesh and the range of the third-order constants, but those constants weren't tested against DFT for S15. It doesn't cover the harmonic supercell's size, four-phonon scattering, the shift of frequencies with temperature or defects, which may matter more.

At 300 K S15 conducts 0.809, 0.762 and 0.779 W/(m K) along its conventional axes a, b and c. Half of its particle part comes from mean free paths under 0.24 nm, and grains of 30 nm would bring the mean down to 0.778 W/(m K).

In S15 the modes' widths at 300 K average 14% of their frequencies, counting none as over 100%, and modes wider than their frequency hold 0.8% of the heat capacity. The theory takes the widths to be small, so the value is far rougher than its bar. With the force constants interpolated between the supercell's own wave vectors, S15 has imaginary modes down to 0.53i THz, which are left out of any sum that meets them. At q = (1/2, 0, 0) in the conventional cell's reciprocal axes, interpolation gives 0.53i THz, and a supercell that holds that wave vector gives 0.44i THz. So the structure may distort when cold, and values that hang on the lowest modes are unsure. In S15 48% of the rms force at 600 K isn't harmonic, so its values at that temperature and above are rough. For Na in S15 58% of the rms force isn't harmonic at 300 K, so that element's motion is rough from there. No separate long-range electric term is added to the phonons, so the splitting of longitudinal from transverse optical modes is missing at Γ and rough near it. The values are for a perfect crystal, and assume that the phase survives at each temperature.

The terms between branches here have Lorentzian lines, which overstate the pairs of modes that lie far apart in frequency. A rough test took the modes as damped oscillators instead, with 16 wave vectors, a small supercell and the widths found before. At 300 K it lowers the mean conductivity of S15 by 21%, or 22% in the worst direction. So the values with Lorentzians are probably too high by about that much, which their bars don't cover.

## Inelastic neutron scattering of polymorph S15

The phonons here are calculated in the learned interatomic potential that was used for the structure search.

A neutron that creates a phonon loses that phonon's energy, so the scattering at each momentum transfer Q maps the spectrum. For one mode of angular frequency ω and eigenvector e, the strength is |Σ b·exp(−Q·U·Q/2)·(Q·e)/√m|²·(n + 1)·ħ/(2ω). Σ runs over the primitive cell's N atoms, b is the natural element's coherent scattering length in pymatgen's table, U the atom's mean square displacement, m its mass and n the mode's occupation. The dynamical matrix is taken at Q with the atoms' positions in its phases, so e already holds the phase factor through which the atoms interfere. S(Q, E) is the sum of the strengths in an energy bin, averaged over the directions of Q, and divided by N and by the bin's width. Modes under 0.1 THz are left out.

### Polymorph S15

The phonons are the learned potential's, from a supercell of 3402 atoms. In each of 40 shells of Q, 0.25 1/Å thick, 100 vectors were drawn at random. The table gives S(Q, E) in thousandths of fm² per meV and atom, averaged over ranges of Q in 1/Å. Empty rows are skipped. Below the optical modes the scattering comes from few of the vectors, and is the least sure. Warming fills the low modes, but its thermal factor also weakens every one-phonon line, so the warm spectrum can lie under the cold one at high energies.

| Energy (meV) | 20 K, Q 0 to 2 | 20 K, Q 2 to 4 | 20 K, Q 4 to 6 | 20 K, Q 6 to 8 | 20 K, Q 8 to 10 | 300 K, Q 2 to 10 |
| --- | --- | --- | --- | --- | --- | --- |
| 0.0 to 2.6 | 1.9 | 33.0 | 63.3 | 108.3 | 144.1 | 236.5 |
| 2.6 to 5.2 | 1.6 | 26.8 | 67.4 | 102.0 | 143.5 | 197.8 |
| 5.2 to 7.9 | 2.8 | 43.8 | 101.4 | 162.3 | 242.0 | 225.8 |
| 7.9 to 10.5 | 2.7 | 40.2 | 92.5 | 140.6 | 224.4 | 164.7 |
| 10.5 to 13.1 | 2.5 | 34.6 | 79.7 | 127.7 | 195.7 | 122.6 |
| 13.1 to 15.7 | 2.4 | 30.7 | 70.1 | 113.0 | 172.3 | 98.5 |
| 15.7 to 18.4 | 1.6 | 18.0 | 42.6 | 69.3 | 105.4 | 53.1 |
| 18.4 to 21.0 | 1.8 | 17.0 | 41.0 | 66.4 | 99.9 | 46.1 |
| 21.0 to 23.6 | 1.4 | 12.8 | 30.3 | 50.5 | 75.4 | 33.0 |
| 23.6 to 26.2 | 1.3 | 12.3 | 29.4 | 49.6 | 72.6 | 29.3 |
| 26.2 to 28.8 | 1.5 | 12.8 | 31.1 | 49.8 | 75.5 | 28.4 |
| 28.8 to 31.5 | 1.2 | 9.2 | 21.8 | 38.3 | 55.5 | 20.5 |
| 31.5 to 34.1 | 1.3 | 8.4 | 21.7 | 35.5 | 51.2 | 18.5 |
| 34.1 to 36.7 | 1.5 | 11.5 | 28.5 | 46.8 | 66.7 | 21.8 |
| 36.7 to 39.3 | 1.3 | 10.2 | 26.0 | 43.1 | 62.4 | 20.0 |
| 39.3 to 42.0 | 0.7 | 3.9 | 10.1 | 18.2 | 24.9 | 8.8 |
| 42.0 to 44.6 | 0.6 | 3.4 | 8.6 | 15.7 | 20.4 | 6.8 |
| 44.6 to 47.2 | 1.4 | 7.3 | 19.6 | 34.0 | 47.1 | 13.8 |
| 47.2 to 49.8 | 1.0 | 4.1 | 11.5 | 21.0 | 26.7 | 7.6 |
| 49.8 to 52.4 | 1.1 | 3.8 | 11.4 | 20.1 | 26.0 | 7.6 |
| 52.4 to 55.1 | 0.7 | 3.2 | 9.6 | 16.3 | 21.0 | 5.6 |
| 55.1 to 57.7 | 1.4 | 7.0 | 20.1 | 35.0 | 49.6 | 14.6 |
| 57.7 to 60.3 | 1.1 | 7.1 | 19.9 | 35.2 | 47.8 | 13.9 |
| 60.3 to 62.9 | 1.0 | 6.7 | 17.8 | 31.5 | 43.3 | 12.8 |
| 62.9 to 65.6 | 0.4 | 2.4 | 6.4 | 11.5 | 15.8 | 4.3 |
| 65.6 to 68.2 | 0.7 | 3.6 | 11.5 | 20.2 | 28.2 | 8.7 |
| 68.2 to 70.8 | 0.3 | 1.7 | 5.0 | 8.4 | 12.1 | 3.5 |
| 70.8 to 73.4 | 0.3 | 1.8 | 5.3 | 9.6 | 12.1 | 3.7 |
| 73.4 to 76.0 | 0.2 | 0.8 | 2.6 | 4.9 | 5.9 | 1.9 |
| 76.0 to 78.7 | 0.6 | 1.6 | 5.1 | 9.4 | 12.4 | 3.5 |
| 78.7 to 81.3 | 0.6 | 1.9 | 5.2 | 10.3 | 13.3 | 4.1 |
| 81.3 to 83.9 | 0.2 | 0.7 | 1.9 | 3.4 | 4.1 | 1.4 |
| 83.9 to 86.5 | 0.1 | 0.8 | 1.5 | 3.2 | 4.7 | 1.4 |
| 86.5 to 89.2 | 0.3 | 2.0 | 3.3 | 7.5 | 10.0 | 3.0 |
| 89.2 to 91.8 | 0.2 | 1.4 | 2.4 | 5.4 | 7.3 | 2.2 |
| 91.8 to 94.4 | 0.1 | 0.9 | 1.6 | 3.8 | 5.4 | 1.5 |
| 94.4 to 97.0 | 0.2 | 1.0 | 1.8 | 3.8 | 5.3 | 1.6 |
| 97.0 to 99.6 | 0.1 | 1.1 | 2.0 | 4.3 | 5.8 | 1.8 |
| 99.6 to 102.3 | 0.1 | 0.5 | 0.9 | 1.9 | 2.6 | 0.8 |
| 118.0 to 120.6 | 0.0 | 0.1 | 0.2 | 0.5 | 0.7 | 0.2 |
| 120.6 to 123.2 | 0.1 | 0.5 | 1.2 | 2.3 | 3.1 | 1.0 |
| 123.2 to 125.9 | 0.2 | 0.9 | 1.8 | 3.7 | 5.0 | 1.4 |
| 125.9 to 128.5 | 0.1 | 0.3 | 0.7 | 1.5 | 2.3 | 0.7 |
| 128.5 to 131.1 | 0.0 | 0.0 | 0.0 | 0.0 | 0.0 | 0.0 |

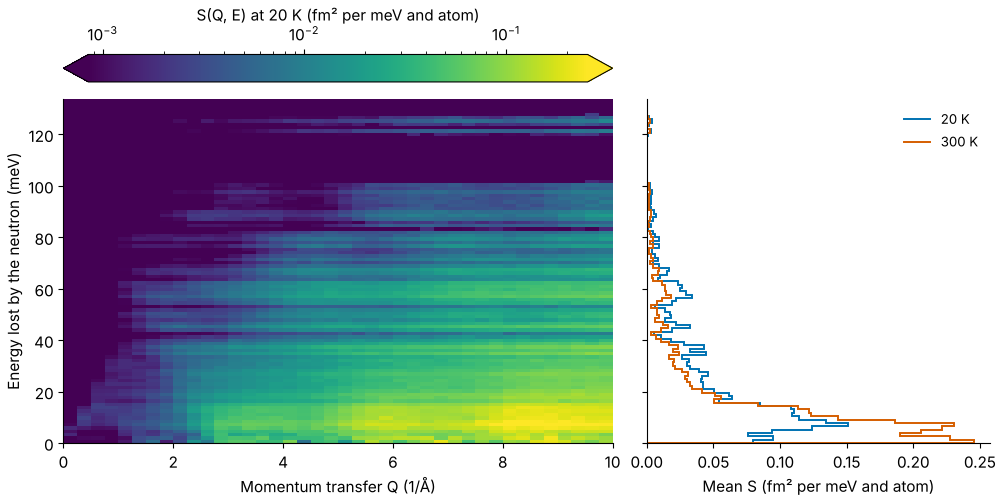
The coherent one-phonon scattering by a powder of S15 at 20 K (left, on a logarithmic scale), and its mean over Q from 2 to 10 1/Å at two temperatures (right). The speckle comes from sampling 100 vectors in each shell of Q.

These are the peaks of the mean spectrum at 20 K. A peak is a bin, 1.31 meV wide, that stands over three combined standard errors above the dip between it and any higher one. The search starts after the first bin that lies wholly above 0.1 THz, and at most the ten highest are listed.

| Energy (meV) | THz | S (fm² per meV and atom) | Standard error of S over ten batches of directions |
| --- | --- | --- | --- |
| 7.2 | 1.74 | 0.1506 | ±0.0032 |
| 17.7 | 4.28 | 0.0638 | ±0.0005 |
| 26.9 | 6.50 | 0.0456 | ±0.0004 |
| 34.7 | 8.40 | 0.0445 | ±0.0005 |
| 37.4 | 9.04 | 0.0430 | ±0.0004 |
| 45.2 | 10.94 | 0.0324 | ±0.0004 |
| 49.2 | 11.89 | 0.0182 | ±0.0002 |
| 57.0 | 13.79 | 0.0341 | ±0.0003 |
| 61.0 | 14.74 | 0.0265 | ±0.0003 |
| 67.5 | 16.33 | 0.0169 | ±0.0002 |

### Limits

As a test, six supercells were drawn from the harmonic phonons' own distribution of displacements, with zero-point motion. This is the rms force that the harmonic constants miss in them, as a share of the whole, at the first of 100, 300 and 600 K where it passes 40%. The test's supercell is smaller than the phonons', and has harmonic constants of its own. A large share need not shift an element's mean frequency much.

| T (K) | All atoms of S15 | Li | O | F | Na | Si | K |
| --- | --- | --- | --- | --- | --- | --- | --- |
| 300 | 31% | 39% | 28% | 34% | 58% | 22% | 41% |
| 600 | 48% | 56% | 43% | 51% | 73% | 29% | 57% |

The bars cover the sampling alone. Incoherent scattering, absorption, scattering by several phonons and the modes' widths are left out, as is which Q and E an instrument can reach. With the force constants interpolated between the supercell's own wave vectors, S15 has imaginary modes down to 0.53i THz, which are left out of any sum that meets them. At q = (1/2, 0, 0) in the conventional cell's reciprocal axes, interpolation gives 0.53i THz, and a supercell that holds that wave vector gives 0.44i THz. So the structure may distort when cold, and values that hang on the lowest modes are unsure. In S15 48% of the rms force at 600 K isn't harmonic, so its values at that temperature and above are rough. For Na in S15 58% of the rms force isn't harmonic at 300 K, so that element's motion is rough from there. No separate long-range electric term is added to the phonons, so the splitting of longitudinal from transverse optical modes is missing at Γ and rough near it.

## Powder patterns and thermal motion of polymorph S15

DFT here is VASP in r²SCAN+rVV10.

The phonons here are calculated in the learned interatomic potential that was used for the structure search.

A powder pattern is how a laboratory would recognise the phase. The lines' places follow from the cell by Bragg's law, λ = 2d sin θ, and their strengths from the structure factor F = Σ f·exp(−2π² g·U·g)·exp(2πi g·r), summed over the atoms. Here g is the reciprocal vector of length 1/d, r an atom's place, U its tensor of mean square displacements, and f its scattering strength. For X-rays f starts at the atomic number and falls with sin θ/λ, and for neutrons it's a fixed length, which doesn't grow with the atomic number. Both come from standard tables for neutral, natural atoms. The wavelength is set to λ = 1.5406 Å (copper Kα₁) throughout.

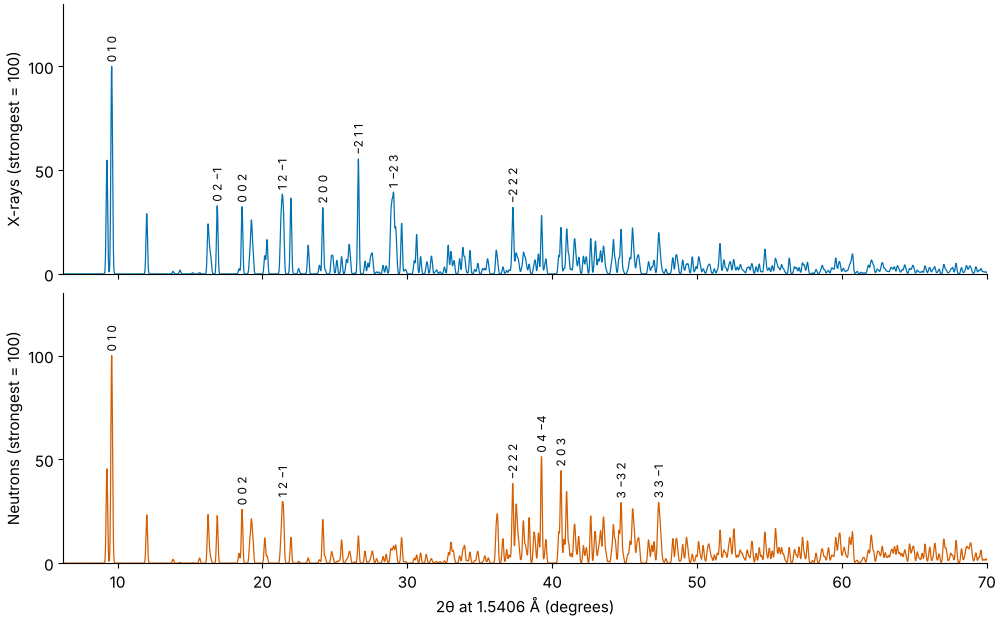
The calculated powder pattern of S15, for X-rays (top) and neutrons (bottom). Lines are given a full width of 0.12°, and some strong peaks are labelled, in the conventional cell of S15, by the reflection that adds the most at their top.

### Polymorph S15

DFT's static cell, in P1, has a = 7.424, b = 10.427 and c = 10.838 Å, with α = 118.0°, β = 96.8° and γ = 93.2°. The thermal strain comes from the learned potential's phonons in twelve strained cells. To first order it is the elastic compliance times Σ E·γ/V, where E is a mode's energy with its zero-point part, γ its Grüneisen tensor and V the volume. At 300 K that gives 0.89%, 0.86% and 0.97% along a, b and c. The cell then has a = 7.490, b = 10.516 and c = 10.943 Å, with α = 117.7°, β = 97.2° and γ = 93.6°, which is 2.7% larger in volume. The fractional coordinates are left as DFT's.

#### Thermal motion

An atom of mass m has U = Σ E·e·e*/(m·ω²), averaged over the mesh's wave vectors and summed over the branches, where E is a mode's energy with its zero-point part and e the atom's part of its eigenvector. These come from the learned potential's harmonic phonons, on a mesh of 8×6×6. A finite mesh misses a little of the longest waves' motion. At 300 K the distinct sites have the following, in Å², with B = 8π²U for the mean.

| Element and Wyckoff letter | x | y | z | Least U | Middle | Greatest | Mean U | B |
| --- | --- | --- | --- | --- | --- | --- | --- | --- |
| Li a | 0.1231 | 0.7284 | 0.1117 | 0.0152 | 0.0158 | 0.0438 | 0.0250 | 1.97 |
| Li a | 0.0780 | 0.9563 | 0.0691 | 0.0146 | 0.0260 | 0.0328 | 0.0245 | 1.93 |
| Li a | 0.7997 | 0.0900 | 0.3431 | 0.0138 | 0.0163 | 0.0284 | 0.0195 | 1.54 |
| Li a | 0.9777 | 0.0890 | 0.8719 | 0.0148 | 0.0163 | 0.0210 | 0.0174 | 1.37 |
| Li a | 0.3985 | 0.0204 | 0.1980 | 0.0131 | 0.0172 | 0.0253 | 0.0185 | 1.46 |
| Li a | 0.3415 | 0.1257 | 0.9893 | 0.0139 | 0.0192 | 0.0334 | 0.0222 | 1.75 |
| Li a | 0.7253 | 0.0784 | 0.0789 | 0.0149 | 0.0162 | 0.0196 | 0.0169 | 1.34 |
| Li a | 0.1378 | 0.8717 | 0.6431 | 0.0132 | 0.0216 | 0.0245 | 0.0198 | 1.56 |
| O a | 0.0250 | 0.5275 | 0.9821 | 0.0095 | 0.0154 | 0.1168 | 0.0472 | 3.73 |
| O a | 0.9168 | 0.0188 | 0.4626 | 0.0088 | 0.0130 | 0.0262 | 0.0160 | 1.26 |
| O a | 0.9872 | 0.4938 | 0.4372 | 0.0093 | 0.0119 | 0.0146 | 0.0119 | 0.94 |
| F a | 0.3749 | 0.6546 | 0.6879 | 0.0099 | 0.0233 | 0.0294 | 0.0209 | 1.65 |
| F a | 0.3449 | 0.3395 | 0.0558 | 0.0093 | 0.0263 | 0.1387 | 0.0581 | 4.59 |
| F a | 0.6060 | 0.8937 | 0.6028 | 0.0097 | 0.0190 | 0.0382 | 0.0223 | 1.76 |
| F a | 0.3232 | 0.9913 | 0.3434 | 0.0101 | 0.0165 | 0.0333 | 0.0200 | 1.58 |
| F a | 0.5923 | 0.5962 | 0.9008 | 0.0115 | 0.0276 | 0.0590 | 0.0327 | 2.58 |
| F a | 0.5672 | 0.3017 | 0.3262 | 0.0100 | 0.0196 | 0.0277 | 0.0191 | 1.51 |
| F a | 0.7557 | 0.5875 | 0.1010 | 0.0164 | 0.0241 | 0.0469 | 0.0291 | 2.30 |
| F a | 0.1977 | 0.1818 | 0.5212 | 0.0098 | 0.0233 | 0.0391 | 0.0240 | 1.90 |
| F a | 0.6541 | 0.8206 | 0.3695 | 0.0112 | 0.0241 | 0.0464 | 0.0272 | 2.15 |
| F a | 0.2181 | 0.3479 | 0.8491 | 0.0118 | 0.0362 | 0.0593 | 0.0358 | 2.82 |
| F a | 0.3092 | 0.4642 | 0.4529 | 0.0092 | 0.0210 | 0.0237 | 0.0180 | 1.42 |
| F a | 0.7021 | 0.4988 | 0.3000 | 0.0098 | 0.0194 | 0.0241 | 0.0177 | 1.40 |
| F a | 0.3467 | 0.5742 | 0.0658 | 0.0146 | 0.0337 | 0.0371 | 0.0285 | 2.25 |
| F a | 0.7104 | 0.3746 | 0.8721 | 0.0123 | 0.0350 | 0.0536 | 0.0336 | 2.66 |
| F a | 0.6280 | 0.0819 | 0.5316 | 0.0103 | 0.0157 | 0.0365 | 0.0208 | 1.64 |
| F a | 0.6923 | 0.5273 | 0.5291 | 0.0105 | 0.0151 | 0.0224 | 0.0160 | 1.26 |
| F a | 0.2224 | 0.6988 | 0.5075 | 0.0096 | 0.0149 | 0.0179 | 0.0141 | 1.11 |
| F a | 0.2198 | 0.9582 | 0.5305 | 0.0104 | 0.0168 | 0.0240 | 0.0171 | 1.35 |
| F a | 0.2551 | 0.1134 | 0.1294 | 0.0139 | 0.0159 | 0.0186 | 0.0161 | 1.27 |
| F a | 0.2682 | 0.8290 | 0.0559 | 0.0118 | 0.0159 | 0.0366 | 0.0214 | 1.69 |
| F a | 0.5764 | 0.1239 | 0.9665 | 0.0127 | 0.0203 | 0.0242 | 0.0191 | 1.51 |
| F a | 0.9003 | 0.9994 | 0.9699 | 0.0129 | 0.0139 | 0.0165 | 0.0144 | 1.14 |
| F a | 0.1939 | 0.0255 | 0.8188 | 0.0115 | 0.0171 | 0.0216 | 0.0167 | 1.32 |
| F a | 0.6368 | 0.9936 | 0.1804 | 0.0120 | 0.0136 | 0.0163 | 0.0140 | 1.10 |
| F a | 0.8953 | 0.8305 | 0.5439 | 0.0095 | 0.0166 | 0.0307 | 0.0189 | 1.49 |
| F a | 0.0201 | 0.2920 | 0.9925 | 0.0100 | 0.0349 | 0.0872 | 0.0440 | 3.48 |
| F a | 0.8824 | 0.7356 | 0.0048 | 0.0123 | 0.0206 | 0.0361 | 0.0230 | 1.82 |
| F a | 0.0316 | 0.0411 | 0.2752 | 0.0110 | 0.0144 | 0.0309 | 0.0188 | 1.48 |
| F a | 0.1518 | 0.4615 | 0.6378 | 0.0098 | 0.0158 | 0.0274 | 0.0177 | 1.39 |
| F a | 0.8381 | 0.2722 | 0.2290 | 0.0094 | 0.0175 | 0.0263 | 0.0177 | 1.40 |
| F a | 0.0671 | 0.8182 | 0.2898 | 0.0098 | 0.0178 | 0.0296 | 0.0191 | 1.51 |
| F a | 0.8600 | 0.0824 | 0.7043 | 0.0103 | 0.0208 | 0.0424 | 0.0245 | 1.94 |
| F a | 0.8375 | 0.5118 | 0.7723 | 0.0136 | 0.0353 | 0.0707 | 0.0399 | 3.15 |
| F a | 0.8262 | 0.2956 | 0.4666 | 0.0095 | 0.0167 | 0.0218 | 0.0160 | 1.26 |
| F a | 0.0665 | 0.7010 | 0.6888 | 0.0105 | 0.0180 | 0.0227 | 0.0171 | 1.35 |
| F a | 0.1574 | 0.5113 | 0.1972 | 0.0111 | 0.0287 | 0.1542 | 0.0647 | 5.11 |
| Na a | 0.4927 | 0.6484 | 0.4243 | 0.0164 | 0.0254 | 0.0831 | 0.0416 | 3.29 |
| Na a | 0.1445 | 0.3153 | 0.2443 | 0.0141 | 0.0255 | 0.0397 | 0.0264 | 2.09 |
| Na a | 0.6667 | 0.3573 | 0.0694 | 0.0135 | 0.0213 | 0.1446 | 0.0598 | 4.72 |
| Na a | 0.5705 | 0.7670 | 0.1421 | 0.0138 | 0.0213 | 0.0453 | 0.0268 | 2.11 |
| Na a | 0.2740 | 0.6156 | 0.8642 | 0.0121 | 0.0291 | 0.0410 | 0.0274 | 2.16 |
| Na a | 0.9553 | 0.6483 | 0.3331 | 0.0132 | 0.0225 | 0.0336 | 0.0231 | 1.82 |
| Na a | 0.9789 | 0.2860 | 0.6617 | 0.0171 | 0.0186 | 0.0215 | 0.0191 | 1.51 |
| Si a | 0.1721 | 0.5732 | 0.5650 | 0.0089 | 0.0094 | 0.0116 | 0.0100 | 0.79 |
| Si a | 0.7760 | 0.4027 | 0.3879 | 0.0084 | 0.0100 | 0.0107 | 0.0097 | 0.77 |
| Si a | 0.7640 | 0.9566 | 0.5322 | 0.0088 | 0.0099 | 0.0109 | 0.0099 | 0.78 |
| Si a | 0.1780 | 0.4326 | 0.0206 | 0.0078 | 0.0115 | 0.0273 | 0.0155 | 1.23 |
| Si a | 0.8079 | 0.5513 | 0.9378 | 0.0113 | 0.0134 | 0.0299 | 0.0182 | 1.44 |
| Si a | 0.1237 | 0.0023 | 0.4086 | 0.0086 | 0.0099 | 0.0115 | 0.0100 | 0.79 |
| K a | 0.5027 | 0.3526 | 0.5889 | 0.0150 | 0.0186 | 0.0420 | 0.0252 | 1.99 |
| K a | 0.7321 | 0.7608 | 0.7674 | 0.0141 | 0.0261 | 0.0324 | 0.0242 | 1.91 |
| K a | 0.4535 | 0.1386 | 0.7439 | 0.0138 | 0.0158 | 0.0333 | 0.0210 | 1.66 |

| T (K) | Mean U of Li | Mean U of O | Mean U of F | Mean U of Na | Mean U of Si | Mean U of K |
| --- | --- | --- | --- | --- | --- | --- |
| 0 | 0.0075 | 0.0038 | 0.0045 | 0.0054 | 0.0021 | 0.0041 |
| 100 | 0.0102 | 0.0096 | 0.0095 | 0.0121 | 0.0048 | 0.0087 |
| 200 | 0.0150 | 0.0172 | 0.0168 | 0.0218 | 0.0084 | 0.0159 |
| 300 | 0.0205 | 0.0251 | 0.0244 | 0.0320 | 0.0122 | 0.0235 |
| 400 | 0.0263 | 0.0330 | 0.0321 | 0.0424 | 0.0161 | 0.0311 |
| 600 | 0.0383 | 0.0490 | 0.0478 | 0.0632 | 0.0238 | 0.0464 |
| 900 | 0.0566 | 0.0732 | 0.0714 | 0.0945 | 0.0355 | 0.0695 |

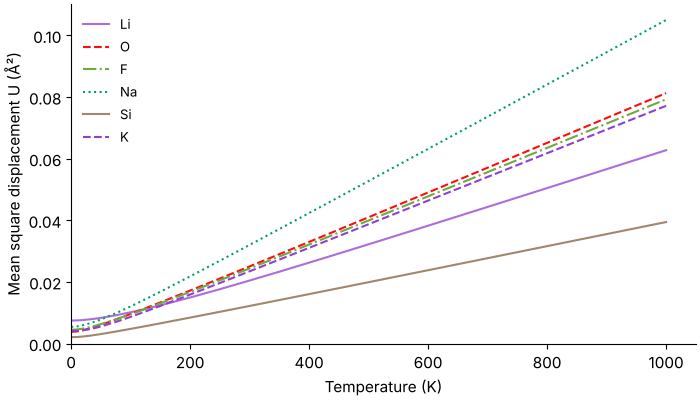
The harmonic mean square displacement along one direction in S15, averaged over directions and over each element's atoms. What remains at 0 K is zero-point motion.

#### The strongest X-ray line, worked through

For 0 1 0, d = 9.2194 Å, so 2θ = 9.59° and sin θ/λ = 0.0542 per Å. Each element's sum is over its atoms in the calculated cell of 63, and holds their phases and thermal factors.

| Element | f (electrons) | Sum, real part | Imaginary part |
| --- | --- | --- | --- |
| Li | 2.67 | 5.759 | 0.391 |
| O | 7.76 | −0.989 | −0.015 |
| F | 8.78 | −0.436 | 0.248 |
| Na | 10.51 | −3.062 | −0.586 |
| Si | 13.34 | −1.607 | −0.029 |
| K | 18.09 | 0.111 | 0.561 |

Adding f times each sum gives |F| = 48.2 electrons. The line's strength is |F|² times the number of equivalent reflections, 2, times the Lorentz and polarisation factor (1 + cos²2θ)/(sin²θ·cos θ) = 283.5. Neutrons have the same form without the factor 1 + cos²2θ.

#### Lines

From 2θ = 3.1° to 70°, 508 distinct reflections reach 1% of the strongest for X-rays or for neutrons. These are the 150 strongest. Reflections that overlap are listed apart.

| h k l | d (Å) | 2θ (°) | Equivalents | X-ray F (electrons) | X-ray strength (strongest = 100) | Neutron F (fm) | Neutron strength (strongest = 100) |
| --- | --- | --- | --- | --- | --- | --- | --- |
| 0 0 1 | 9.5357 | 9.27 | 2 | 38.3 | 67.5 | 26.4 | 55.8 |
| 0 1 0 | 9.2194 | 9.59 | 2 | 48.2 | 100.0 | 36.5 | 100.0 |
| 0 1 −1 | 9.1705 | 9.64 | 2 | 28.6 | 34.8 | 21.4 | 34.1 |
| 1 0 0 | 7.3593 | 12.02 | 2 | 36.3 | 35.8 | 24.4 | 28.5 |
| 0 1 1 | 5.4527 | 16.24 | 2 | 42.8 | 27.0 | 32.3 | 27.6 |
| 0 1 −2 | 5.4223 | 16.33 | 2 | 27.8 | 11.3 | 14.6 | 5.6 |
| 1 0 1 | 5.3863 | 16.44 | 2 | 21.6 | 6.7 | 7.6 | 1.5 |
| 0 2 −1 | 5.2476 | 16.88 | 2 | 54.5 | 40.5 | 33.9 | 28.1 |
| 0 0 2 | 4.7679 | 18.60 | 2 | 59.8 | 39.9 | 39.6 | 31.7 |
| 1 1 −2 | 4.6357 | 19.13 | 2 | 31.3 | 10.3 | 24.5 | 11.5 |
| 0 2 0 | 4.6097 | 19.24 | 2 | 53.0 | 29.3 | 35.1 | 23.3 |
| 0 2 −2 | 4.5853 | 19.34 | 2 | 35.7 | 13.1 | 27.0 | 13.7 |
| 1 −2 1 | 4.4004 | 20.16 | 2 | 33.6 | 10.7 | 29.3 | 14.9 |
| 1 0 −2 | 4.3668 | 20.32 | 2 | 46.7 | 20.2 | 16.0 | 4.3 |
| 1 −2 0 | 4.1746 | 21.27 | 2 | 56.0 | 26.5 | 25.7 | 10.3 |
| 1 2 −1 | 4.1553 | 21.37 | 2 | 67.1 | 37.7 | 42.9 | 28.4 |
| 1 −1 2 | 4.1374 | 21.46 | 2 | 60.1 | 30.0 | 41.7 | 26.6 |
| 1 1 1 | 4.0430 | 21.97 | 2 | 75.4 | 44.9 | 32.3 | 15.3 |
| 1 −2 2 | 3.8377 | 23.16 | 2 | 49.1 | 17.1 | 15.4 | 3.2 |
| 2 0 0 | 3.6796 | 24.17 | 2 | 77.8 | 39.2 | 45.9 | 25.7 |
| 2 −1 0 | 3.5926 | 24.76 | 2 | 29.1 | 5.2 | 22.7 | 6.0 |
| 0 1 −3 | 3.5777 | 24.87 | 2 | 38.9 | 9.2 | 17.4 | 3.5 |
| 0 2 1 | 3.5399 | 25.14 | 2 | 36.8 | 8.1 | 9.6 | 1.0 |
| −1 1 2 | 3.4948 | 25.47 | 2 | 42.0 | 10.3 | 35.3 | 13.7 |
| 2 1 −1 | 3.4528 | 25.78 | 2 | 32.8 | 6.1 | 11.1 | 1.3 |
| −1 2 1 | 3.4276 | 25.97 | 2 | 51.2 | 14.6 | 20.6 | 4.5 |
| 1 1 −3 | 3.4171 | 26.06 | 2 | 38.2 | 8.1 | 21.8 | 5.0 |
| −2 1 1 | 3.3457 | 26.62 | 2 | 113.7 | 68.3 | 40.0 | 16.1 |
| 1 2 −3 | 3.2899 | 27.08 | 2 | 38.5 | 7.6 | 27.0 | 7.1 |
| 2 1 0 | 3.2657 | 27.29 | 2 | 35.6 | 6.4 | 9.0 | 0.8 |
| 2 0 1 | 3.2467 | 27.45 | 2 | 40.6 | 8.2 | 14.4 | 2.0 |
| 1 −3 1 | 3.2355 | 27.55 | 2 | 41.5 | 8.5 | 19.8 | 3.7 |
| 2 1 −2 | 3.2277 | 27.61 | 2 | 35.7 | 6.2 | 23.2 | 5.1 |
| 2 −2 0 | 3.0915 | 28.86 | 2 | 81.2 | 29.3 | 29.5 | 7.5 |
| 1 3 −2 | 3.0815 | 28.95 | 2 | 86.4 | 33.0 | 23.5 | 4.8 |
| 0 3 0 | 3.0731 | 29.03 | 2 | 57.7 | 14.7 | 22.6 | 4.4 |
| 1 −2 3 | 3.0693 | 29.07 | 2 | 84.2 | 31.1 | 25.3 | 5.5 |
| 0 3 −3 | 3.0568 | 29.19 | 2 | 72.5 | 22.8 | 33.1 | 9.3 |
| 1 −1 3 | 3.0494 | 29.26 | 2 | 45.3 | 8.9 | 18.9 | 3.0 |
| 1 1 2 | 3.0145 | 29.61 | 2 | 82.7 | 28.9 | 36.1 | 10.8 |
| 2 2 −1 | 2.9305 | 30.48 | 2 | 44.3 | 7.8 | 19.3 | 2.9 |
| 2 2 −2 | 2.9151 | 30.64 | 2 | 77.2 | 23.3 | 24.8 | 4.8 |
| 2 −1 2 | 2.8897 | 30.92 | 2 | 51.7 | 10.3 | 28.1 | 6.0 |
| 2 1 1 | 2.8211 | 31.69 | 2 | 45.4 | 7.5 | 14.4 | 1.5 |
| 0 2 2 | 2.7263 | 32.82 | 2 | 69.7 | 16.4 | 19.3 | 2.5 |
| 0 2 −4 | 2.7112 | 33.01 | 2 | 62.3 | 12.9 | 41.7 | 11.7 |
| 2 2 0 | 2.6997 | 33.16 | 2 | 32.0 | 3.4 | 31.0 | 6.4 |
| 2 0 2 | 2.6931 | 33.24 | 2 | 45.6 | 6.8 | 18.6 | 2.3 |
| 2 2 −3 | 2.6640 | 33.61 | 2 | 53.1 | 9.0 | 25.5 | 4.2 |
| 1 2 −4 | 2.6479 | 33.83 | 2 | 62.9 | 12.5 | 32.2 | 6.7 |
| 2 −3 1 | 2.6379 | 33.96 | 2 | 51.6 | 8.3 | 36.3 | 8.4 |
| 1 1 −4 | 2.6105 | 34.33 | 2 | 67.4 | 13.9 | 32.3 | 6.5 |
| 0 4 −3 | 2.5257 | 35.51 | 2 | 49.7 | 7.0 | 7.2 | 0.3 |
| 1 3 −4 | 2.4842 | 36.13 | 2 | 49.3 | 6.7 | 48.7 | 13.5 |
| 3 0 −1 | 2.4833 | 36.14 | 2 | 47.6 | 6.2 | 30.4 | 5.3 |
| 1 −4 1 | 2.4774 | 36.23 | 2 | 37.3 | 3.8 | 59.3 | 19.9 |
| 3 0 0 | 2.4531 | 36.60 | 2 | 31.6 | 2.7 | 43.9 | 10.7 |
| 2 −2 3 | 2.4367 | 36.86 | 2 | 27.8 | 2.0 | 38.2 | 8.0 |
| −2 2 2 | 2.4106 | 37.27 | 2 | 106.3 | 28.9 | 87.9 | 41.6 |
| 2 3 −1 | 2.4074 | 37.32 | 2 | 49.6 | 6.3 | 20.3 | 2.2 |
| −3 1 1 | 2.4072 | 37.33 | 2 | 60.7 | 9.4 | 34.4 | 6.4 |
| 2 −1 3 | 2.3981 | 37.47 | 2 | 47.5 | 5.7 | 43.9 | 10.3 |
| 1 0 −4 | 2.3946 | 37.53 | 2 | 55.1 | 7.6 | 68.3 | 24.8 |
| 2 3 −3 | 2.3887 | 37.63 | 2 | 51.0 | 6.5 | 45.8 | 11.1 |
| 0 0 4 | 2.3839 | 37.70 | 2 | 41.4 | 4.3 | 34.5 | 6.3 |
| 1 −1 4 | 2.3659 | 38.00 | 2 | 58.1 | 8.3 | 63.5 | 21.0 |
| 3 0 −2 | 2.3562 | 38.16 | 2 | 42.5 | 4.4 | 36.9 | 7.0 |
| 3 1 −2 | 2.3417 | 38.41 | 2 | 49.0 | 5.7 | 72.5 | 26.8 |
| 1 3 1 | 2.3238 | 38.72 | 2 | 33.2 | 2.6 | 40.9 | 8.4 |
| 1 4 −1 | 2.3218 | 38.75 | 2 | 23.4 | 1.3 | 40.9 | 8.4 |
| 0 4 0 | 2.3048 | 39.05 | 2 | 71.1 | 11.7 | 58.0 | 16.7 |
| 3 1 0 | 2.2932 | 39.26 | 2 | 56.1 | 7.2 | 69.6 | 23.7 |
| 0 4 −4 | 2.2926 | 39.27 | 2 | 99.3 | 22.5 | 82.6 | 33.5 |
| 1 −4 0 | 2.2916 | 39.28 | 2 | 49.2 | 5.5 | 36.2 | 6.4 |
| 3 −2 1 | 2.2758 | 39.57 | 2 | 60.5 | 8.2 | 52.6 | 13.4 |
| −3 1 2 | 2.2282 | 40.45 | 2 | 70.5 | 10.6 | 61.6 | 17.6 |
| 2 0 3 | 2.2202 | 40.60 | 2 | 113.9 | 27.5 | 108.5 | 54.4 |
| 1 4 −4 | 2.2088 | 40.82 | 2 | 39.6 | 3.3 | 54.5 | 13.6 |
| 2 −4 2 | 2.2002 | 40.99 | 2 | 82.1 | 14.0 | 79.4 | 28.6 |
| 2 −4 1 | 2.1977 | 41.04 | 2 | 72.1 | 10.7 | 47.2 | 10.1 |
| 3 2 −2 | 2.1920 | 41.15 | 2 | 71.8 | 10.6 | 48.0 | 10.4 |
| 3 2 −1 | 2.1724 | 41.54 | 2 | 77.3 | 12.0 | 56.0 | 13.9 |
| 1 −4 4 | 2.1695 | 41.59 | 2 | 69.8 | 9.8 | 47.3 | 9.9 |
| 1 0 4 | 2.1594 | 41.80 | 2 | 33.1 | 2.2 | 38.7 | 6.6 |
| 1 2 −5 | 2.1574 | 41.84 | 2 | 51.3 | 5.2 | 40.8 | 7.3 |
| 3 −1 2 | 2.1417 | 42.16 | 2 | 68.1 | 9.0 | 44.8 | 8.7 |
| 3 0 −3 | 2.1315 | 42.37 | 2 | 64.0 | 7.9 | 42.8 | 7.8 |
| 1 4 0 | 2.1177 | 42.66 | 2 | 103.8 | 20.4 | 80.3 | 27.3 |
| −1 1 4 | 2.1055 | 42.92 | 2 | 59.5 | 6.6 | 54.5 | 12.4 |
| 3 2 −3 | 2.1019 | 43.00 | 2 | 95.5 | 17.0 | 54.7 | 12.5 |
| 2 −4 3 | 2.0939 | 43.17 | 2 | 64.0 | 7.5 | 33.7 | 4.7 |
| 3 −3 1 | 2.0905 | 43.24 | 2 | 40.3 | 3.0 | 40.4 | 6.7 |
| 1 1 −5 | 2.0858 | 43.34 | 2 | 79.3 | 11.5 | 63.2 | 16.4 |
| 2 4 −2 | 2.0777 | 43.52 | 2 | 75.4 | 10.3 | 67.2 | 18.4 |
| 0 1 −5 | 2.0746 | 43.59 | 2 | 70.1 | 8.9 | 56.9 | 13.2 |
| 1 −5 2 | 2.0519 | 44.10 | 2 | 57.6 | 5.8 | 35.0 | 4.9 |
| −2 2 3 | 2.0464 | 44.22 | 2 | 105.8 | 19.6 | 73.7 | 21.6 |
| 3 0 2 | 2.0404 | 44.36 | 2 | 55.7 | 5.4 | 45.4 | 8.1 |
| 0 4 1 | 2.0297 | 44.61 | 2 | 71.4 | 8.7 | 68.0 | 18.1 |
| 3 −3 2 | 2.0235 | 44.75 | 2 | 114.0 | 22.1 | 84.5 | 27.8 |
| −2 3 2 | 2.0223 | 44.78 | 2 | 48.1 | 3.9 | 43.8 | 7.4 |
| 0 5 −1 | 1.9969 | 45.38 | 2 | 69.4 | 7.9 | 55.6 | 11.7 |
| 2 4 −1 | 1.9914 | 45.51 | 2 | 82.5 | 11.1 | 48.6 | 8.9 |
| 0 5 −4 | 1.9895 | 45.56 | 2 | 93.4 | 14.3 | 69.4 | 18.2 |
| 1 5 −3 | 1.9849 | 45.67 | 2 | 50.9 | 4.2 | 51.3 | 9.9 |
| 1 3 2 | 1.9772 | 45.86 | 2 | 58.9 | 5.6 | 45.2 | 7.6 |
| 3 3 −2 | 1.9709 | 46.01 | 2 | 41.4 | 2.7 | 42.5 | 6.7 |
| −3 3 1 | 1.9462 | 46.63 | 2 | 53.4 | 4.4 | 48.2 | 8.4 |
| 3 2 −4 | 1.9368 | 46.87 | 2 | 48.9 | 3.7 | 53.8 | 10.4 |
| 1 0 −5 | 1.9303 | 47.04 | 2 | 68.5 | 7.1 | 58.6 | 12.3 |
| 1 −5 4 | 1.9217 | 47.26 | 2 | 44.0 | 2.9 | 49.6 | 8.7 |
| 1 5 −4 | 1.9194 | 47.32 | 2 | 70.8 | 7.5 | 52.1 | 9.6 |
| 2 −4 4 | 1.9188 | 47.34 | 2 | 51.8 | 4.0 | 43.7 | 6.7 |
| 1 −1 5 | 1.9182 | 47.35 | 2 | 56.0 | 4.7 | 45.0 | 7.1 |
| 3 3 −1 | 1.9172 | 47.38 | 2 | 79.9 | 9.5 | 59.5 | 12.5 |
| 1 −4 5 | 1.9140 | 47.46 | 2 | 74.6 | 8.3 | 70.6 | 17.6 |
| 1 4 1 | 1.8815 | 48.34 | 2 | 73.8 | 7.8 | 55.4 | 10.5 |
| 1 5 −1 | 1.8745 | 48.53 | 2 | 75.1 | 8.0 | 53.1 | 9.6 |
| 3 2 1 | 1.8718 | 48.60 | 2 | 67.2 | 6.4 | 51.6 | 9.0 |
| 2 0 4 | 1.8574 | 49.00 | 2 | 75.4 | 7.9 | 56.3 | 10.6 |
| 3 −4 2 | 1.8486 | 49.25 | 2 | 34.3 | 1.6 | 46.9 | 7.3 |
| 0 5 −5 | 1.8341 | 49.67 | 2 | 86.7 | 10.1 | 40.2 | 5.3 |
| 2 4 −5 | 1.8194 | 50.10 | 2 | 74.1 | 7.2 | 59.6 | 11.4 |
| 4 1 −2 | 1.8087 | 50.41 | 2 | 43.2 | 2.4 | 52.4 | 8.7 |
| 1 2 −6 | 1.7987 | 50.71 | 2 | 48.1 | 3.0 | 43.6 | 6.0 |
| 3 0 3 | 1.7954 | 50.81 | 2 | 43.8 | 2.4 | 44.9 | 6.3 |
| 4 −2 1 | 1.7700 | 51.60 | 2 | 86.4 | 9.2 | 66.8 | 13.6 |
| −2 3 3 | 1.7620 | 51.85 | 2 | 79.4 | 7.7 | 47.5 | 6.8 |
| 2 −5 4 | 1.7518 | 52.17 | 2 | 49.1 | 2.9 | 46.6 | 6.5 |
| 4 1 −3 | 1.7414 | 52.51 | 2 | 68.8 | 5.6 | 52.7 | 8.3 |
| −1 1 5 | 1.7397 | 52.56 | 2 | 53.9 | 3.4 | 58.6 | 10.2 |
| 4 −3 1 | 1.6882 | 54.29 | 2 | 68.1 | 5.1 | 53.9 | 8.2 |
| 1 −4 6 | 1.6773 | 54.68 | 2 | 84.2 | 7.7 | 63.3 | 11.2 |
| 2 4 1 | 1.6686 | 54.99 | 2 | 50.9 | 2.8 | 52.2 | 7.5 |
| 1 4 2 | 1.6576 | 55.38 | 2 | 58.0 | 3.5 | 46.9 | 6.0 |
| 3 −5 2 | 1.6562 | 55.43 | 2 | 41.1 | 1.8 | 51.9 | 7.3 |
| 0 6 −1 | 1.6455 | 55.82 | 2 | 50.6 | 2.6 | 46.7 | 5.9 |
| 2 −5 5 | 1.6212 | 56.74 | 2 | 45.5 | 2.1 | 48.3 | 6.1 |
| −3 3 3 | 1.6071 | 57.28 | 2 | 68.3 | 4.5 | 73.0 | 13.8 |
| 2 0 −6 | 1.5623 | 59.08 | 2 | 41.8 | 1.6 | 57.6 | 8.2 |
| 3 3 −6 | 1.5452 | 59.80 | 2 | 76.1 | 5.1 | 62.3 | 9.4 |
| −3 1 5 | 1.5432 | 59.89 | 2 | 53.6 | 2.5 | 61.4 | 9.1 |
| 0 6 0 | 1.5366 | 60.17 | 2 | 42.4 | 1.6 | 56.3 | 7.6 |
| 4 2 1 | 1.5289 | 60.51 | 2 | 64.0 | 3.5 | 66.1 | 10.4 |
| 0 2 5 | 1.5237 | 60.73 | 2 | 68.4 | 4.0 | 58.9 | 8.2 |
| 0 5 2 | 1.4960 | 61.98 | 2 | 61.0 | 3.0 | 50.2 | 5.8 |
| 3 3 2 | 1.4941 | 62.07 | 2 | 65.5 | 3.5 | 50.9 | 5.9 |
| 0 7 −5 | 1.4572 | 63.82 | 2 | 66.2 | 3.3 | 63.4 | 8.8 |
| 4 4 −1 | 1.4195 | 65.73 | 2 | 76.0 | 4.1 | 69.7 | 10.2 |
| 4 3 1 | 1.3951 | 67.03 | 2 | 61.3 | 2.6 | 54.6 | 6.1 |

### Limits

As a test, six supercells were drawn from the harmonic phonons' own distribution of displacements, with zero-point motion. This is the rms force that the harmonic constants miss in them, as a share of the whole, at the first of 100, 300 and 600 K where it passes 40%. The test's supercell is smaller than the phonons', and has harmonic constants of its own. A large share need not shift an element's mean frequency much.

| T (K) | All atoms of S15 | Li | O | F | Na | Si | K |
| --- | --- | --- | --- | --- | --- | --- | --- |
| 300 | 31% | 39% | 28% | 34% | 58% | 22% | 41% |
| 600 | 48% | 56% | 43% | 51% | 73% | 29% | 57% |

Texture, absorption, anomalous scattering and diffuse scattering are left out. With the force constants interpolated between the supercell's own wave vectors, S15 has imaginary modes down to 0.53i THz, which are left out of any sum that meets them. At q = (1/2, 0, 0) in the conventional cell's reciprocal axes, interpolation gives 0.53i THz, and a supercell that holds that wave vector gives 0.44i THz. So the structure may distort when cold, and values that hang on the lowest modes are unsure. In S15 48% of the rms force at 600 K isn't harmonic, so its values at that temperature and above are rough. For Na in S15 58% of the rms force isn't harmonic at 300 K, so that element's motion is rough from there. No separate long-range electric term is added to the phonons, so the splitting of longitudinal from transverse optical modes is missing at Γ and rough near it.

## Local structure and the atoms' vibrations of polymorph S15

The phonons here are calculated in the learned interatomic potential that was used for the structure search.

Total scattering and X-ray absorption fine structure see distances between atoms, blurred by vibration. Neighbours tend to move together, so the blur is less than their separate motions would give. For two atoms joined by the unit vector d, the mean square relative displacement is σ² = d·U₁·d + d·U₂·d − 2⟨(d·u₁)(d·u₂)⟩, where U is an atom's own mean square displacement and the last term is summed over all the phonons with their phases.

### Polymorph S15

The phonons are the learned potential's, from a supercell of 3402 atoms and a mesh of 8×6×6 wave vectors. Distances are those of its static structure, with no thermal expansion.

#### Near contacts

Each row is a set of contacts that symmetry makes equal, in the first shell of its two elements. Two elements are listed if their shortest distance is within 1.25 times the larger of their nearest-neighbour distances. A shell ends at the widest gap in their distances that begins within 1.35 times the shortest. σ² is in Å². The last column is the share of the two atoms' separate motion at 300 K that their moving together removes.

| Pair | Length (Å) | In the primitive cell | σ² at 20 K | σ² at 100 K | σ² at 200 K | σ² at 300 K | σ² at 450 K | σ² at 600 K | Correlation |
| --- | --- | --- | --- | --- | --- | --- | --- | --- | --- |
| Li–O | 1.920 | 1 | 0.0069 | 0.0071 | 0.0079 | 0.0094 | 0.0121 | 0.0151 | 71% |
| Li–O | 1.925 | 1 | 0.0070 | 0.0077 | 0.0091 | 0.0111 | 0.0147 | 0.0186 | 69% |
| Li–F | 1.770 | 1 | 0.0056 | 0.0057 | 0.0061 | 0.0068 | 0.0084 | 0.0102 | 80% |
| Li–F | 1.781 | 1 | 0.0060 | 0.0060 | 0.0065 | 0.0074 | 0.0093 | 0.0114 | 83% |
| Li–F | 1.784 | 1 | 0.0061 | 0.0061 | 0.0065 | 0.0074 | 0.0092 | 0.0113 | 75% |
| Li–F | 1.797 | 1 | 0.0062 | 0.0063 | 0.0068 | 0.0077 | 0.0097 | 0.0120 | 75% |
| Li–F | 1.798 | 1 | 0.0061 | 0.0062 | 0.0067 | 0.0077 | 0.0097 | 0.0120 | 73% |
| Li–F | 1.803 | 1 | 0.0062 | 0.0063 | 0.0068 | 0.0079 | 0.0099 | 0.0122 | 69% |
| Li–F | 1.808 | 1 | 0.0064 | 0.0065 | 0.0071 | 0.0081 | 0.0103 | 0.0128 | 72% |
| Li–F | 1.813 | 1 | 0.0064 | 0.0065 | 0.0071 | 0.0082 | 0.0104 | 0.0129 | 70% |
| Li–F | 1.817 | 1 | 0.0066 | 0.0068 | 0.0076 | 0.0089 | 0.0114 | 0.0142 | 72% |
| Li–F | 1.823 | 1 | 0.0069 | 0.0070 | 0.0075 | 0.0087 | 0.0111 | 0.0139 | 76% |
| Li–F | 1.825 | 1 | 0.0064 | 0.0065 | 0.0072 | 0.0084 | 0.0108 | 0.0134 | 72% |
| Li–F | 1.825 | 1 | 0.0072 | 0.0073 | 0.0081 | 0.0095 | 0.0123 | 0.0154 | 78% |
| Li–F | 1.826 | 1 | 0.0065 | 0.0066 | 0.0072 | 0.0084 | 0.0107 | 0.0133 | 68% |
| Li–F | 1.833 | 1 | 0.0069 | 0.0070 | 0.0077 | 0.0089 | 0.0115 | 0.0143 | 71% |
| Li–F | 1.845 | 1 | 0.0071 | 0.0072 | 0.0079 | 0.0092 | 0.0119 | 0.0149 | 68% |
| Li–F | 1.858 | 1 | 0.0071 | 0.0075 | 0.0086 | 0.0103 | 0.0135 | 0.0171 | 68% |
| Li–F | 1.879 | 1 | 0.0075 | 0.0077 | 0.0087 | 0.0105 | 0.0137 | 0.0174 | 65% |
| Li–F | 1.890 | 1 | 0.0077 | 0.0080 | 0.0092 | 0.0112 | 0.0149 | 0.0189 | 64% |
| Li–F | 1.891 | 1 | 0.0078 | 0.0081 | 0.0095 | 0.0116 | 0.0155 | 0.0197 | 73% |
| Li–F | 1.896 | 1 | 0.0077 | 0.0080 | 0.0093 | 0.0114 | 0.0151 | 0.0192 | 62% |
| Li–F | 1.905 | 1 | 0.0078 | 0.0081 | 0.0094 | 0.0114 | 0.0151 | 0.0192 | 62% |
| Li–F | 1.928 | 1 | 0.0079 | 0.0085 | 0.0103 | 0.0129 | 0.0174 | 0.0222 | 57% |
| Li–F | 1.942 | 1 | 0.0102 | 0.0110 | 0.0138 | 0.0178 | 0.0247 | 0.0319 | 54% |
| Li–F | 1.947 | 1 | 0.0098 | 0.0104 | 0.0129 | 0.0166 | 0.0228 | 0.0294 | 57% |
| Li–F | 1.952 | 1 | 0.0099 | 0.0119 | 0.0164 | 0.0218 | 0.0307 | 0.0400 | 56% |
| Li–F | 1.980 | 1 | 0.0108 | 0.0116 | 0.0150 | 0.0196 | 0.0273 | 0.0354 | 48% |
| Li–F | 1.991 | 1 | 0.0097 | 0.0103 | 0.0129 | 0.0165 | 0.0228 | 0.0293 | 46% |
| Li–F | 2.013 | 1 | 0.0129 | 0.0148 | 0.0208 | 0.0282 | 0.0402 | 0.0527 | 54% |
| Li–F | 2.013 | 1 | 0.0112 | 0.0124 | 0.0165 | 0.0218 | 0.0307 | 0.0399 | 62% |
| Li–F | 2.080 | 1 | 0.0142 | 0.0181 | 0.0273 | 0.0380 | 0.0550 | 0.0723 | 25% |
| Li–F | 2.120 | 1 | 0.0140 | 0.0174 | 0.0259 | 0.0359 | 0.0518 | 0.0680 | 15% |
| Li–F | 2.294 | 1 | 0.0182 | 0.0279 | 0.0464 | 0.0666 | 0.0978 | 0.1294 | 2% |
| K–Li | 2.942 | 1 | 0.0074 | 0.0090 | 0.0125 | 0.0166 | 0.0232 | 0.0302 | 47% |
| Na–O | 2.412 | 1 | 0.0068 | 0.0081 | 0.0118 | 0.0162 | 0.0232 | 0.0304 | 42% |
| Na–O | 2.513 | 1 | 0.0080 | 0.0111 | 0.0176 | 0.0249 | 0.0363 | 0.0478 | 20% |
| Na–O | 2.615 | 1 | 0.0100 | 0.0165 | 0.0281 | 0.0406 | 0.0598 | 0.0791 | 4% |
| Na–O | 2.849 | 1 | 0.0173 | 0.0483 | 0.0917 | 0.1359 | 0.2028 | 0.2699 | −21% |
| Si–O | 1.670 | 1 | 0.0019 | 0.0019 | 0.0020 | 0.0022 | 0.0025 | 0.0029 | 89% |
| Si–O | 1.678 | 1 | 0.0020 | 0.0020 | 0.0021 | 0.0023 | 0.0027 | 0.0031 | 92% |
| Si–O | 1.679 | 1 | 0.0020 | 0.0020 | 0.0021 | 0.0023 | 0.0026 | 0.0031 | 88% |
| Si–O | 1.684 | 1 | 0.0020 | 0.0020 | 0.0022 | 0.0024 | 0.0028 | 0.0032 | 90% |
| Si–O | 1.687 | 1 | 0.0020 | 0.0020 | 0.0021 | 0.0023 | 0.0027 | 0.0032 | 87% |
| Si–O | 1.695 | 1 | 0.0021 | 0.0021 | 0.0022 | 0.0023 | 0.0027 | 0.0032 | 88% |
| Na–F | 2.159 | 1 | 0.0050 | 0.0052 | 0.0064 | 0.0082 | 0.0112 | 0.0145 | 73% |
| Na–F | 2.173 | 1 | 0.0054 | 0.0057 | 0.0072 | 0.0094 | 0.0130 | 0.0169 | 75% |
| Na–F | 2.197 | 1 | 0.0050 | 0.0056 | 0.0073 | 0.0096 | 0.0135 | 0.0175 | 68% |
| Na–F | 2.202 | 1 | 0.0053 | 0.0061 | 0.0081 | 0.0108 | 0.0152 | 0.0198 | 76% |
| Na–F | 2.217 | 1 | 0.0056 | 0.0062 | 0.0082 | 0.0109 | 0.0154 | 0.0200 | 75% |
| Na–F | 2.236 | 1 | 0.0059 | 0.0064 | 0.0085 | 0.0113 | 0.0159 | 0.0207 | 61% |
| Na–F | 2.239 | 1 | 0.0060 | 0.0068 | 0.0093 | 0.0125 | 0.0177 | 0.0231 | 60% |
| Na–F | 2.249 | 1 | 0.0059 | 0.0066 | 0.0091 | 0.0122 | 0.0174 | 0.0227 | 67% |
| Na–F | 2.252 | 1 | 0.0058 | 0.0064 | 0.0087 | 0.0116 | 0.0164 | 0.0214 | 61% |
| Na–F | 2.254 | 1 | 0.0062 | 0.0073 | 0.0105 | 0.0143 | 0.0205 | 0.0268 | 63% |
| Na–F | 2.261 | 1 | 0.0065 | 0.0078 | 0.0113 | 0.0155 | 0.0222 | 0.0291 | 75% |
| Na–F | 2.277 | 1 | 0.0067 | 0.0081 | 0.0118 | 0.0163 | 0.0234 | 0.0307 | 83% |
| Na–F | 2.278 | 1 | 0.0064 | 0.0074 | 0.0104 | 0.0142 | 0.0203 | 0.0266 | 68% |
| Na–F | 2.279 | 1 | 0.0068 | 0.0099 | 0.0157 | 0.0222 | 0.0323 | 0.0426 | 77% |
| Na–F | 2.301 | 1 | 0.0069 | 0.0082 | 0.0121 | 0.0167 | 0.0240 | 0.0316 | 62% |
| Na–F | 2.305 | 1 | 0.0069 | 0.0089 | 0.0135 | 0.0188 | 0.0272 | 0.0358 | 67% |
| Na–F | 2.307 | 1 | 0.0068 | 0.0084 | 0.0127 | 0.0176 | 0.0254 | 0.0334 | 47% |
| Na–F | 2.309 | 1 | 0.0066 | 0.0077 | 0.0111 | 0.0151 | 0.0217 | 0.0284 | 51% |
| Na–F | 2.312 | 1 | 0.0072 | 0.0089 | 0.0133 | 0.0185 | 0.0268 | 0.0352 | 74% |
| Na–F | 2.318 | 1 | 0.0085 | 0.0128 | 0.0213 | 0.0305 | 0.0447 | 0.0591 | 87% |
| Na–F | 2.320 | 1 | 0.0068 | 0.0092 | 0.0145 | 0.0203 | 0.0295 | 0.0388 | 55% |
| Na–F | 2.323 | 1 | 0.0071 | 0.0092 | 0.0140 | 0.0195 | 0.0283 | 0.0372 | 57% |
| Na–F | 2.333 | 1 | 0.0076 | 0.0095 | 0.0145 | 0.0203 | 0.0294 | 0.0386 | 63% |
| Na–F | 2.335 | 1 | 0.0077 | 0.0109 | 0.0174 | 0.0247 | 0.0360 | 0.0475 | 46% |
| Na–F | 2.347 | 1 | 0.0070 | 0.0092 | 0.0141 | 0.0198 | 0.0287 | 0.0377 | 38% |
| Na–F | 2.363 | 1 | 0.0086 | 0.0128 | 0.0213 | 0.0306 | 0.0448 | 0.0593 | 27% |
| Na–F | 2.372 | 1 | 0.0077 | 0.0095 | 0.0145 | 0.0202 | 0.0293 | 0.0386 | 55% |
| Na–F | 2.382 | 1 | 0.0094 | 0.0144 | 0.0241 | 0.0347 | 0.0510 | 0.0675 | 61% |
| Na–F | 2.397 | 1 | 0.0082 | 0.0103 | 0.0159 | 0.0224 | 0.0325 | 0.0429 | 45% |
| Na–F | 2.412 | 1 | 0.0091 | 0.0152 | 0.0258 | 0.0372 | 0.0548 | 0.0726 | 39% |
| Na–F | 2.426 | 1 | 0.0087 | 0.0127 | 0.0207 | 0.0296 | 0.0433 | 0.0572 | 52% |
| Na–F | 2.436 | 1 | 0.0093 | 0.0132 | 0.0217 | 0.0310 | 0.0455 | 0.0602 | 32% |
| Na–F | 2.461 | 1 | 0.0096 | 0.0137 | 0.0226 | 0.0324 | 0.0475 | 0.0629 | 28% |
| Na–F | 2.482 | 1 | 0.0114 | 0.0217 | 0.0386 | 0.0564 | 0.0836 | 0.1109 | 18% |
| Na–F | 2.512 | 1 | 0.0122 | 0.0211 | 0.0371 | 0.0542 | 0.0802 | 0.1065 | 22% |
| Na–F | 2.530 | 1 | 0.0099 | 0.0146 | 0.0243 | 0.0350 | 0.0514 | 0.0680 | 18% |
| Na–F | 2.561 | 1 | 0.0121 | 0.0219 | 0.0389 | 0.0568 | 0.0842 | 0.1118 | 15% |
| Na–F | 2.597 | 1 | 0.0102 | 0.0170 | 0.0295 | 0.0428 | 0.0631 | 0.0837 | 2% |
| Na–F | 2.664 | 1 | 0.0151 | 0.0328 | 0.0605 | 0.0892 | 0.1327 | 0.1764 | −28% |
| Na–F | 2.705 | 1 | 0.0153 | 0.0320 | 0.0589 | 0.0868 | 0.1292 | 0.1717 | 14% |
| Na–F | 2.752 | 1 | 0.0145 | 0.0319 | 0.0589 | 0.0868 | 0.1291 | 0.1716 | 15% |
| Na–F | 2.833 | 1 | 0.0248 | 0.0835 | 0.1621 | 0.2416 | 0.3614 | 0.4814 | −34% |
| Na–F | 2.837 | 1 | 0.0119 | 0.0204 | 0.0359 | 0.0524 | 0.0775 | 0.1029 | −3% |
| Na–F | 2.892 | 1 | 0.0141 | 0.0281 | 0.0511 | 0.0751 | 0.1117 | 0.1484 | 5% |
| Si–F | 1.678 | 1 | 0.0022 | 0.0022 | 0.0023 | 0.0025 | 0.0030 | 0.0036 | 95% |
| Si–F | 1.681 | 1 | 0.0022 | 0.0022 | 0.0023 | 0.0024 | 0.0029 | 0.0034 | 89% |
| Si–F | 1.683 | 1 | 0.0022 | 0.0022 | 0.0023 | 0.0025 | 0.0030 | 0.0036 | 87% |
| Si–F | 1.685 | 1 | 0.0022 | 0.0023 | 0.0023 | 0.0026 | 0.0031 | 0.0037 | 88% |
| Si–F | 1.685 | 1 | 0.0022 | 0.0022 | 0.0023 | 0.0025 | 0.0030 | 0.0035 | 87% |
| Si–F | 1.686 | 1 | 0.0022 | 0.0023 | 0.0024 | 0.0026 | 0.0031 | 0.0037 | 88% |
| Si–F | 1.686 | 1 | 0.0022 | 0.0023 | 0.0024 | 0.0026 | 0.0031 | 0.0037 | 88% |
| Si–F | 1.687 | 1 | 0.0022 | 0.0022 | 0.0023 | 0.0025 | 0.0030 | 0.0035 | 88% |
| Si–F | 1.693 | 1 | 0.0023 | 0.0023 | 0.0025 | 0.0027 | 0.0033 | 0.0040 | 94% |
| Si–F | 1.694 | 1 | 0.0023 | 0.0023 | 0.0024 | 0.0026 | 0.0031 | 0.0038 | 93% |
| Si–F | 1.695 | 1 | 0.0023 | 0.0023 | 0.0024 | 0.0026 | 0.0031 | 0.0037 | 87% |
| Si–F | 1.701 | 1 | 0.0023 | 0.0023 | 0.0024 | 0.0027 | 0.0032 | 0.0039 | 88% |
| Si–F | 1.703 | 1 | 0.0024 | 0.0024 | 0.0025 | 0.0028 | 0.0034 | 0.0041 | 88% |
| Si–F | 1.710 | 1 | 0.0024 | 0.0024 | 0.0026 | 0.0029 | 0.0035 | 0.0042 | 87% |
| Si–F | 1.710 | 1 | 0.0024 | 0.0024 | 0.0025 | 0.0028 | 0.0033 | 0.0040 | 86% |
| Si–F | 1.710 | 1 | 0.0024 | 0.0024 | 0.0026 | 0.0028 | 0.0035 | 0.0042 | 89% |
| Si–F | 1.713 | 1 | 0.0024 | 0.0025 | 0.0026 | 0.0029 | 0.0036 | 0.0044 | 94% |
| Si–F | 1.714 | 1 | 0.0024 | 0.0024 | 0.0026 | 0.0028 | 0.0035 | 0.0042 | 94% |
| Si–F | 1.714 | 1 | 0.0024 | 0.0024 | 0.0025 | 0.0028 | 0.0034 | 0.0041 | 87% |
| Si–F | 1.715 | 1 | 0.0024 | 0.0024 | 0.0025 | 0.0028 | 0.0034 | 0.0041 | 86% |
| Si–F | 1.717 | 1 | 0.0024 | 0.0024 | 0.0025 | 0.0027 | 0.0033 | 0.0040 | 86% |
| Si–F | 1.720 | 1 | 0.0024 | 0.0025 | 0.0026 | 0.0029 | 0.0035 | 0.0043 | 90% |
| Si–F | 1.722 | 1 | 0.0025 | 0.0025 | 0.0027 | 0.0030 | 0.0037 | 0.0045 | 84% |
| Si–F | 1.722 | 1 | 0.0025 | 0.0026 | 0.0027 | 0.0031 | 0.0038 | 0.0046 | 92% |
| Si–F | 1.726 | 1 | 0.0025 | 0.0025 | 0.0026 | 0.0029 | 0.0036 | 0.0044 | 85% |
| Si–F | 1.733 | 1 | 0.0025 | 0.0026 | 0.0027 | 0.0030 | 0.0037 | 0.0045 | 85% |
| Si–F | 1.735 | 1 | 0.0026 | 0.0026 | 0.0028 | 0.0032 | 0.0040 | 0.0050 | 87% |
| Si–F | 1.740 | 1 | 0.0027 | 0.0027 | 0.0029 | 0.0033 | 0.0041 | 0.0051 | 85% |
| Si–F | 1.744 | 1 | 0.0026 | 0.0027 | 0.0029 | 0.0033 | 0.0041 | 0.0050 | 84% |
| Si–F | 1.745 | 1 | 0.0026 | 0.0027 | 0.0029 | 0.0033 | 0.0041 | 0.0051 | 83% |
| K–F | 2.547 | 1 | 0.0047 | 0.0057 | 0.0083 | 0.0113 | 0.0162 | 0.0212 | 59% |
| K–F | 2.559 | 1 | 0.0057 | 0.0064 | 0.0090 | 0.0123 | 0.0176 | 0.0231 | 60% |
| K–F | 2.571 | 1 | 0.0058 | 0.0070 | 0.0103 | 0.0142 | 0.0204 | 0.0268 | 57% |
| K–F | 2.586 | 1 | 0.0053 | 0.0064 | 0.0093 | 0.0129 | 0.0185 | 0.0242 | 60% |
| K–F | 2.610 | 1 | 0.0063 | 0.0074 | 0.0109 | 0.0151 | 0.0218 | 0.0287 | 54% |
| K–F | 2.611 | 1 | 0.0055 | 0.0070 | 0.0106 | 0.0148 | 0.0213 | 0.0280 | 58% |
| K–F | 2.616 | 1 | 0.0058 | 0.0072 | 0.0107 | 0.0149 | 0.0215 | 0.0283 | 58% |
| K–F | 2.617 | 1 | 0.0060 | 0.0075 | 0.0115 | 0.0160 | 0.0232 | 0.0305 | 55% |
| K–F | 2.617 | 1 | 0.0058 | 0.0071 | 0.0105 | 0.0146 | 0.0211 | 0.0277 | 55% |
| K–F | 2.696 | 1 | 0.0072 | 0.0099 | 0.0161 | 0.0230 | 0.0337 | 0.0445 | 56% |
| K–F | 2.696 | 1 | 0.0057 | 0.0079 | 0.0125 | 0.0177 | 0.0258 | 0.0340 | 40% |
| K–F | 2.721 | 1 | 0.0071 | 0.0107 | 0.0180 | 0.0259 | 0.0380 | 0.0503 | 38% |
| K–F | 2.727 | 1 | 0.0077 | 0.0111 | 0.0183 | 0.0263 | 0.0386 | 0.0510 | 50% |
| K–F | 2.736 | 1 | 0.0065 | 0.0097 | 0.0160 | 0.0229 | 0.0335 | 0.0442 | 35% |
| K–F | 2.750 | 1 | 0.0075 | 0.0115 | 0.0193 | 0.0278 | 0.0409 | 0.0541 | 45% |
| K–F | 2.805 | 1 | 0.0092 | 0.0169 | 0.0299 | 0.0436 | 0.0645 | 0.0856 | 55% |
| K–F | 2.830 | 1 | 0.0082 | 0.0123 | 0.0206 | 0.0296 | 0.0436 | 0.0578 | 30% |
| K–F | 2.832 | 1 | 0.0075 | 0.0129 | 0.0224 | 0.0325 | 0.0480 | 0.0636 | 16% |
| K–F | 2.869 | 1 | 0.0098 | 0.0192 | 0.0345 | 0.0505 | 0.0749 | 0.0994 | 28% |
| K–F | 2.873 | 1 | 0.0088 | 0.0155 | 0.0272 | 0.0397 | 0.0586 | 0.0778 | 27% |
| K–F | 2.884 | 1 | 0.0095 | 0.0189 | 0.0341 | 0.0500 | 0.0742 | 0.0986 | 36% |
| K–F | 2.947 | 1 | 0.0096 | 0.0164 | 0.0289 | 0.0420 | 0.0622 | 0.0826 | 10% |
| K–F | 2.948 | 1 | 0.0096 | 0.0165 | 0.0291 | 0.0424 | 0.0628 | 0.0833 | 37% |
| K–F | 3.149 | 1 | 0.0143 | 0.0341 | 0.0642 | 0.0951 | 0.1417 | 0.1886 | −9% |
| K–F | 3.153 | 1 | 0.0109 | 0.0199 | 0.0358 | 0.0525 | 0.0779 | 0.1034 | 4% |
| K–F | 3.166 | 1 | 0.0127 | 0.0274 | 0.0507 | 0.0748 | 0.1113 | 0.1480 | −19% |
| K–F | 3.231 | 1 | 0.0122 | 0.0276 | 0.0512 | 0.0755 | 0.1125 | 0.1495 | −13% |
| K–F | 3.272 | 1 | 0.0102 | 0.0205 | 0.0370 | 0.0543 | 0.0806 | 0.1071 | −3% |
| K–F | 3.275 | 1 | 0.0140 | 0.0390 | 0.0741 | 0.1099 | 0.1640 | 0.2183 | −13% |
| K–F | 3.293 | 1 | 0.0110 | 0.0236 | 0.0434 | 0.0638 | 0.0949 | 0.1262 | 18% |
| K–F | 3.429 | 1 | 0.0129 | 0.0285 | 0.0529 | 0.0782 | 0.1164 | 0.1548 | −16% |

Where a shell is narrow, a measurement sees its thermal σ² and the static variance of its lengths added together. By kind, and split at any gap of over 0.2 Å, these are:

| Pair | Contacts in the primitive cell | Mean length (Å) | Static variance (Å²) | Thermal σ² at 20 K (Å²) | At 300 K | Range of lengths (Å) | Range of σ² at 300 K |
| --- | --- | --- | --- | --- | --- | --- | --- |
| Li–O | 2 | 1.922 | 0.0000 | 0.0069 | 0.0102 | 1.920 to 1.925 | 0.0094 to 0.0111 |
| Li–F | 32 | 1.898 | 0.0129 | 0.0085 | 0.0152 | 1.770 to 2.294 | 0.0068 to 0.0666 |
| K–Li | 1 | 2.942 | 0.0000 | 0.0074 | 0.0166 | 2.942 to 2.942 | 0.0166 to 0.0166 |
| Na–O from 2.41 Å | 3 | 2.513 | 0.0069 | 0.0083 | 0.0272 | 2.412 to 2.615 | 0.0162 to 0.0406 |
| Na–O from 2.85 Å | 1 | 2.849 | 0.0000 | 0.0173 | 0.1359 | 2.849 to 2.849 | 0.1359 to 0.1359 |
| Si–O | 6 | 1.682 | 0.0001 | 0.0020 | 0.0023 | 1.670 to 1.695 | 0.0022 to 0.0024 |
| Na–F | 44 | 2.395 | 0.0340 | 0.0087 | 0.0345 | 2.159 to 2.892 | 0.0082 to 0.2416 |
| Si–F | 30 | 1.708 | 0.0004 | 0.0024 | 0.0028 | 1.678 to 1.745 | 0.0024 to 0.0033 |
| K–F from 2.55 Å | 23 | 2.724 | 0.0157 | 0.0072 | 0.0261 | 2.547 to 2.948 | 0.0113 to 0.0505 |
| K–F from 3.15 Å | 8 | 3.246 | 0.0077 | 0.0123 | 0.0755 | 3.149 to 3.429 | 0.0525 to 0.1099 |

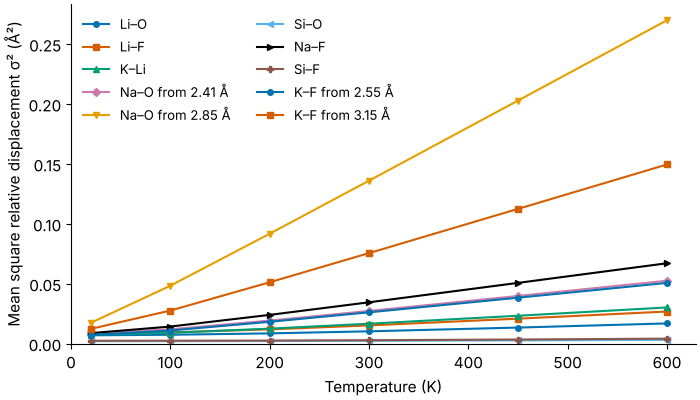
The mean σ² of each kind of near contact in S15. A stiff bond has a small value that rises slowly.

#### Pair distribution

Every pair within 13.5 Å adds a Gaussian of variance σ² at its distance. With ρᵢⱼ(r) the pairs of two elements per Å and per atom, each counted from both of its atoms, ρ the atoms per Å³ and w an element's weight, G(r) = Σ wᵢ·wⱼ·ρᵢⱼ(r)/(⟨w⟩²·r) − 4πr·ρ. Here ρ = 1/11.750. For X-rays w is taken as the atomic number, and for neutrons it is the natural element's scattering length in pymatgen's table. That length is negative for Li, whose pairs with the other elements give negative peaks. At 300 K, in 1/Å²:

| r (Å) | X-rays | neutrons |
| --- | --- | --- |
| 1.20 | −1.28 | −1.28 |
| 1.30 | −1.39 | −1.39 |
| 1.40 | −1.50 | −1.50 |
| 1.50 | −1.60 | −1.60 |
| 1.60 | −0.43 | −0.62 |
| 1.70 | 5.20 | 4.02 |
| 1.80 | 0.09 | −1.59 |
| 1.90 | −1.50 | −2.90 |
| 2.00 | −1.68 | −2.44 |
| 2.10 | −1.40 | −1.73 |
| 2.20 | −0.65 | −0.55 |
| 2.30 | 1.28 | 3.23 |
| 2.40 | 2.65 | 6.19 |
| 2.50 | 1.07 | 2.94 |
| 2.60 | −0.23 | −0.03 |
| 2.70 | −0.52 | −0.54 |
| 2.80 | −0.57 | −0.36 |
| 2.90 | −0.53 | −0.10 |
| 3.00 | −0.41 | 0.04 |
| 3.10 | −0.20 | −0.03 |
| 3.20 | 0.23 | −0.15 |
| 3.30 | 0.34 | −0.01 |
| 3.40 | 0.55 | 0.75 |
| 3.50 | −0.21 | −0.61 |
| 3.60 | −0.67 | −1.32 |
| 3.70 | −0.71 | −1.34 |
| 3.80 | −0.52 | −1.15 |
| 3.90 | −0.12 | −0.79 |
| 4.00 | 0.18 | −0.54 |
| 4.10 | 0.10 | −0.61 |
| 4.20 | 0.08 | −0.50 |
| 4.30 | 0.30 | −0.10 |
| 4.40 | 0.60 | 0.30 |
| 4.50 | 0.75 | 0.52 |
| 4.60 | 0.66 | 0.57 |
| 4.70 | 0.45 | 0.61 |
| 4.80 | 0.32 | 0.81 |
| 4.90 | 0.28 | 1.01 |
| 5.00 | 0.04 | 0.90 |
| 5.10 | −0.20 | 0.70 |
| 5.20 | −0.29 | 0.52 |
| 5.30 | −0.32 | 0.33 |
| 5.40 | −0.32 | 0.12 |
| 5.50 | −0.29 | −0.09 |
| 5.60 | −0.25 | −0.29 |
| 5.70 | −0.24 | −0.45 |
| 5.80 | −0.21 | −0.54 |
| 5.90 | −0.16 | −0.48 |
| 6.00 | −0.19 | −0.41 |
| 6.10 | −0.31 | −0.42 |
| 6.20 | −0.30 | −0.41 |
| 6.30 | −0.09 | −0.29 |
| 6.40 | 0.21 | −0.11 |
| 6.50 | 0.43 | 0.04 |
| 6.60 | 0.47 | 0.04 |
| 6.70 | 0.37 | −0.09 |
| 6.80 | 0.25 | −0.19 |
| 6.90 | 0.14 | −0.20 |
| 7.00 | 0.01 | −0.17 |
| 7.10 | −0.12 | −0.11 |
| 7.20 | −0.15 | 0.00 |
| 7.30 | −0.01 | 0.20 |
| 7.40 | 0.20 | 0.42 |
| 7.50 | 0.25 | 0.46 |
| 7.60 | 0.06 | 0.25 |
| 7.70 | −0.14 | 0.00 |
| 7.80 | −0.19 | −0.13 |
| 7.90 | −0.20 | −0.16 |
| 8.00 | −0.25 | −0.15 |

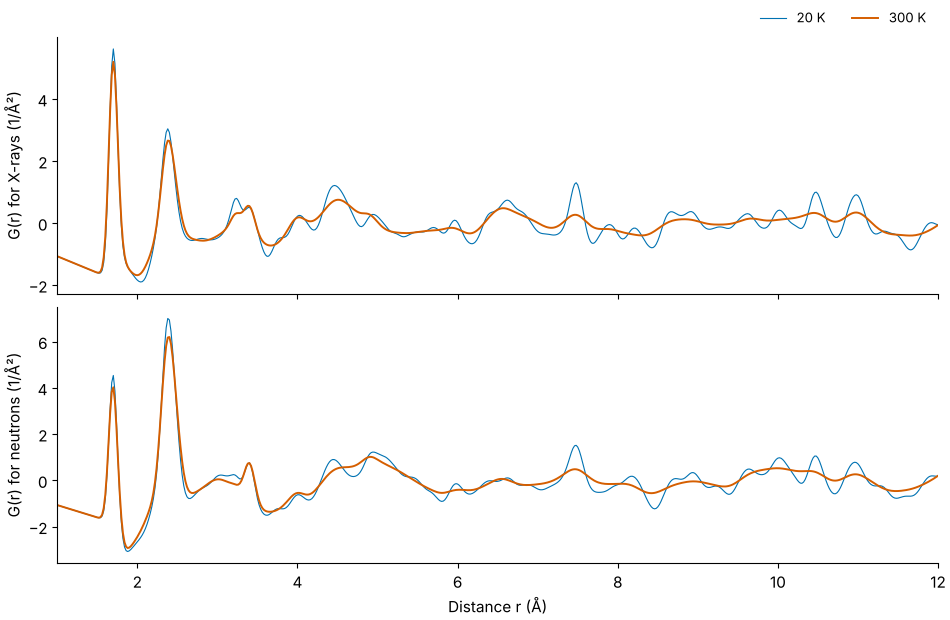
The reduced pair distribution function of S15 at 20 and 300 K, weighted for X-rays and for neutrons. The peaks' widths come from harmonic vibration alone, with no instrument's blur.

#### Kinetic energies and isotopes

An atom's kinetic energy K is half of its share of every mode's energy, and its mean force constant is its mass times its mean square angular frequency. K exceeds the classical 3kT/2 by an amount that, when hot, goes as the force constant over the mass, so among one element's sites the stiffest draws the heavy isotopes most. Modes too soft to count elsewhere are given their classical energy here. For a nominal isotope one unit heavier than the element's mean mass m, whether or not it has one, ln β = (K/kT − 3/2)/(m + 1), to first order in the mass. For the first site below at 300 K that is (53.206/25.852 − 1.5)/(6.94 + 1) = 70.29×10⁻³. Between two phases at equilibrium the difference of their 1000 ln β is the vibrational part of the fractionation, per thousand. In the heaviest elements the nucleus's size matters more.

| Element | Atoms | Nearest neighbour (Å) | K at 20 K (meV) | K at 300 K | K at 600 K | Force constant (N/m) | 1000 ln β at 300 K | At 600 K |
| --- | --- | --- | --- | --- | --- | --- | --- | --- |
| Li | 1 | 1.797 | 39.769 | 53.206 | 85.359 | 88 | 70.29 | 19.01 |
| Li | 1 | 1.808 | 36.523 | 51.144 | 84.184 | 75 | 60.25 | 16.15 |
| Li | 1 | 1.813 | 38.657 | 52.101 | 84.705 | 81 | 64.91 | 17.41 |
| Li | 1 | 1.823 | 40.871 | 52.993 | 85.136 | 85 | 69.25 | 18.46 |
| Li | 1 | 1.798 | 40.195 | 53.114 | 85.281 | 87 | 69.84 | 18.82 |
| Li | 1 | 1.770 | 43.046 | 55.231 | 86.518 | 102 | 80.15 | 21.83 |
| Li | 1 | 1.784 | 40.685 | 53.145 | 85.258 | 87 | 69.99 | 18.76 |
| Li | 1 | 1.803 | 37.194 | 51.105 | 84.139 | 74 | 60.05 | 16.04 |
| O | 1 | 1.678 | 52.908 | 64.103 | 92.324 | 401 | 57.63 | 16.80 |
| O | 1 | 1.687 | 53.730 | 64.186 | 92.250 | 397 | 57.82 | 16.72 |
| O | 1 | 1.670 | 53.108 | 63.879 | 92.183 | 397 | 57.12 | 16.64 |
| F | 1 | 1.745 | 31.249 | 48.656 | 82.817 | 162 | 19.11 | 5.09 |
| F | 1 | 1.720 | 32.275 | 49.421 | 83.260 | 176 | 20.59 | 5.52 |
| F | 1 | 1.722 | 32.052 | 49.115 | 83.079 | 171 | 19.99 | 5.34 |
| F | 1 | 1.695 | 33.487 | 50.147 | 83.689 | 190 | 21.99 | 5.93 |
| F | 1 | 1.735 | 30.784 | 48.561 | 82.772 | 161 | 18.92 | 5.04 |
| F | 1 | 1.683 | 33.433 | 50.239 | 83.760 | 193 | 22.17 | 6.00 |
| F | 1 | 1.714 | 33.073 | 49.624 | 83.364 | 180 | 20.98 | 5.62 |
| F | 1 | 1.687 | 33.016 | 50.034 | 83.645 | 189 | 21.77 | 5.89 |
| F | 1 | 1.710 | 31.449 | 48.985 | 83.032 | 169 | 19.74 | 5.30 |
| F | 1 | 1.703 | 31.234 | 48.989 | 83.040 | 170 | 19.75 | 5.30 |
| F | 1 | 1.701 | 34.422 | 50.411 | 83.819 | 194 | 22.50 | 6.06 |
| F | 1 | 1.733 | 33.827 | 49.737 | 83.401 | 180 | 21.20 | 5.65 |
| F | 1 | 1.713 | 31.861 | 49.199 | 83.153 | 173 | 20.16 | 5.41 |
| F | 1 | 1.694 | 32.251 | 49.493 | 83.326 | 179 | 20.73 | 5.58 |
| F | 1 | 1.686 | 32.652 | 49.617 | 83.406 | 182 | 20.96 | 5.66 |
| F | 1 | 1.685 | 33.717 | 50.150 | 83.703 | 191 | 22.00 | 5.95 |
| F | 1 | 1.726 | 34.388 | 50.103 | 83.617 | 187 | 21.90 | 5.86 |
| F | 1 | 1.681 | 34.017 | 50.320 | 83.798 | 194 | 22.32 | 6.04 |
| F | 1 | 1.770 | 26.974 | 46.090 | 81.408 | 118 | 14.14 | 3.73 |
| F | 1 | 1.797 | 23.590 | 44.295 | 80.425 | 88 | 10.67 | 2.77 |
| F | 1 | 1.781 | 24.449 | 44.899 | 80.770 | 99 | 11.84 | 3.11 |
| F | 1 | 1.808 | 24.435 | 44.707 | 80.651 | 95 | 11.47 | 2.99 |
| F | 1 | 1.803 | 24.243 | 44.834 | 80.733 | 97 | 11.71 | 3.07 |
| F | 1 | 1.813 | 24.552 | 44.674 | 80.630 | 94 | 11.40 | 2.97 |
| F | 1 | 1.710 | 33.804 | 50.061 | 83.619 | 188 | 21.82 | 5.86 |
| F | 1 | 1.693 | 32.510 | 49.804 | 83.516 | 185 | 21.33 | 5.76 |
| F | 1 | 1.722 | 32.007 | 49.059 | 83.056 | 170 | 19.89 | 5.32 |
| F | 1 | 1.740 | 31.987 | 48.867 | 82.931 | 166 | 19.51 | 5.20 |
| F | 1 | 1.685 | 33.860 | 50.286 | 83.776 | 193 | 22.26 | 6.02 |
| F | 1 | 1.744 | 31.862 | 48.811 | 82.898 | 165 | 19.41 | 5.17 |
| F | 1 | 1.717 | 33.661 | 50.074 | 83.626 | 188 | 21.85 | 5.87 |
| F | 1 | 1.714 | 31.886 | 49.280 | 83.199 | 175 | 20.31 | 5.46 |
| F | 1 | 1.678 | 32.829 | 50.002 | 83.641 | 189 | 21.71 | 5.89 |
| F | 1 | 1.715 | 32.837 | 49.481 | 83.290 | 177 | 20.70 | 5.55 |
| F | 1 | 1.686 | 32.508 | 49.636 | 83.420 | 182 | 21.00 | 5.67 |
| F | 1 | 1.710 | 32.373 | 49.496 | 83.312 | 178 | 20.73 | 5.57 |
| Na | 1 | 2.309 | 13.578 | 40.635 | 78.503 | 35 | 3.00 | 0.76 |
| Na | 1 | 2.159 | 17.730 | 41.971 | 79.193 | 60 | 5.15 | 1.32 |
| Na | 1 | 2.173 | 18.152 | 42.226 | 79.326 | 65 | 5.56 | 1.43 |
| Na | 1 | 2.236 | 16.550 | 41.522 | 78.958 | 52 | 4.42 | 1.13 |
| Na | 1 | 2.239 | 15.903 | 41.442 | 78.921 | 50 | 4.30 | 1.10 |
| Na | 1 | 2.197 | 18.723 | 42.170 | 79.293 | 64 | 5.47 | 1.40 |
| Na | 1 | 2.301 | 15.965 | 41.161 | 78.770 | 45 | 3.84 | 0.98 |
| Si | 1 | 1.679 | 53.321 | 63.340 | 91.440 | 649 | 32.67 | 9.23 |
| Si | 1 | 1.670 | 53.075 | 63.105 | 91.304 | 643 | 32.35 | 9.14 |
| Si | 1 | 1.686 | 52.928 | 63.004 | 91.222 | 639 | 32.22 | 9.09 |
| Si | 1 | 1.678 | 53.034 | 63.126 | 91.303 | 643 | 32.38 | 9.14 |
| Si | 1 | 1.678 | 52.989 | 63.143 | 91.311 | 643 | 32.40 | 9.15 |
| Si | 1 | 1.681 | 53.118 | 63.189 | 91.350 | 645 | 32.47 | 9.17 |
| K | 1 | 2.611 | 11.622 | 40.164 | 78.259 | 44 | 1.34 | 0.34 |
| K | 1 | 2.547 | 12.033 | 40.251 | 78.303 | 47 | 1.42 | 0.36 |
| K | 1 | 2.571 | 13.254 | 40.559 | 78.461 | 56 | 1.72 | 0.44 |

### Limits

As a test, six supercells were drawn from the harmonic phonons' own distribution of displacements, with zero-point motion. This is the rms force that the harmonic constants miss in them, as a share of the whole, at the first of 100, 300 and 600 K where it passes 40%. The test's supercell is smaller than the phonons', and has harmonic constants of its own. A large share need not shift an element's mean frequency much.

| T (K) | All atoms of S15 | Li | O | F | Na | Si | K |
| --- | --- | --- | --- | --- | --- | --- | --- |
| 300 | 31% | 39% | 28% | 34% | 58% | 22% | 41% |
| 600 | 48% | 56% | 43% | 51% | 73% | 29% | 57% |

The motion is harmonic, so the peaks are symmetric. These values have no error bar of their own. With the force constants interpolated between the supercell's own wave vectors, S15 has imaginary modes down to 0.53i THz, which are left out of any sum that meets them. At q = (1/2, 0, 0) in the conventional cell's reciprocal axes, interpolation gives 0.53i THz, and a supercell that holds that wave vector gives 0.44i THz. So the structure may distort when cold, and values that hang on the lowest modes are unsure. In S15 48% of the rms force at 600 K isn't harmonic, so its values at that temperature and above are rough. For Na in S15 58% of the rms force isn't harmonic at 300 K, so that element's motion is rough from there. No separate long-range electric term is added to the phonons, so the splitting of longitudinal from transverse optical modes is missing at Γ and rough near it. The Li–F shell has no clear end, as the next distance after 2.294 Å is 2.513 Å. The list of K–Li contacts stops at a gap after 2.942 Å. The next, at 3.190 Å, is still a close one, so the count doesn't give the coordination number. The Na–O shell has no clear end, as the next distance after 2.849 Å is 3.209 Å. The Na–F shell has no clear end, as the next distance after 2.892 Å is 2.985 Å.

## Optical properties of K3Na7Li8Si6O3F36 in polymorph S15

It is one ordered structure, in space group P1.

#### Set-up

The cell has 63 atoms, and these vectors in Å, which fix the axes x, y and z and all fractional coordinates: a₁ = (7.4240, 0.0097, 0.0055); a₂ = (-0.5942, 10.4099, 0.0103); a₃ = (-1.2828, -5.1721, 9.4372). The ground state is that of r²SCAN+rVV10 in VASP, at 600 eV on a 3×2×2 mesh, with 394 valence electrons.

```
       N       E                     dE             d eps       ncg     rms          rms(c)
DAV:   1    -0.454976347535E+03   -0.45498E+03   -0.10329E+01  5496   0.162E+01    0.535E+00
DAV:   2    -0.454918866905E+03    0.57481E-01   -0.10955E+00  5984   0.690E+00    0.445E+00
DAV:   3    -0.454891681933E+03    0.27185E-01   -0.17590E-01  6616   0.223E+00    0.192E+00
DAV:   4    -0.454887381018E+03    0.43009E-02   -0.19224E-02  7168   0.824E-01    0.400E-01
DAV:   5    -0.454886196277E+03    0.11847E-02   -0.58321E-03  6352   0.402E-01    0.147E-01
DAV:   6    -0.454885473243E+03    0.72303E-03   -0.94165E-04  6280   0.153E-01    0.101E-01
DAV:   7    -0.454885047115E+03    0.42613E-03   -0.35653E-04  6704   0.135E-01    0.272E-02
DAV:   8    -0.454884811920E+03    0.23520E-03   -0.27352E-04  6328   0.151E-01    0.332E-02
DAV:   9    -0.454884819377E+03   -0.74575E-05   -0.33872E-04  6056   0.819E-02    0.210E-02
DAV:  10    -0.454884822003E+03   -0.26256E-05   -0.28112E-05  3288   0.394E-02
   1 F= -.45488482E+03 E0= -.45488482E+03  d E =-.220783E-36
```

Its density was then held while many empty bands were found on other meshes. ε₂ is the sum of the squared dipoles of all the vertical transitions at each energy, broadened by Gaussians of 0.1 eV, since tetrahedra need too much memory in so large a cell. This treats electrons and holes as independent, so it has no excitons, no local fields and no transitions that need a phonon. These are the optical run's main settings.

```
ENCUT = 600
NBANDS = 407
ISMEAR = 0
SIGMA = 0.1
METAGGA = R2SCAN
LUSE_VDW = True
BPARAM = 11.95
CPARAM = 0.0093
ICHARG = 11
LOPTICS = True
OMEGAMAX = 120
NEDOS = 12001
CSHIFT = 1e-06
```

#### Convergence

On the 3×2×2 mesh VASP's real part begins with the static tensor:

```
  frequency dependent      REAL DIELECTRIC FUNCTION (independent particle, no local field effects) density-density
     E(ev)        X           Y           Z
    0.000000    1.798360    1.800344    1.801748
```

On the 4×3×3 mesh VASP's real part begins with the static tensor:

```
  frequency dependent      REAL DIELECTRIC FUNCTION (independent particle, no local field effects) density-density
     E(ev)        X           Y           Z
    0.000000    1.798315    1.800481    1.801808
```

| Mesh | Distinct points | Bands | Complete to (eV) | Least direct gap (eV) | ε₁(0) along x | Along y | Along z | Mean |
| --- | --- | --- | --- | --- | --- | --- | --- | --- |
| 3×2×2 | 8 | 416 | 27.21 | 6.630 | 1.798 | 1.800 | 1.802 | 1.800 |
| 4×3×3 | 19 | 416 | 27.2 | 6.630 | 1.798 | 1.800 | 1.802 | 1.800 |

A run is complete up to its top band's lowest level, measured from the valence top. VASP rounds the number of bands up to suit its processors, so two meshes can have unlike numbers. The finer mesh is the one used from here on. As a check, the static limit was also summed directly from the dipoles at the mesh's points, as ε = 1 + (8π e²/V) Σ w r²/ΔE, where r² is the squared dipole as a mean over x, y and z, with e² = 14.400 eV Å, V = 729.87 Å³ and w each point's weight with its spins. That gives 1.800, against 1.800 from VASP. Up to 25 eV, where both runs are complete, this sum is 1.725 on the coarser mesh and 1.725 on the finer. The table shows how this sum and the oscillator strengths build up with the transitions' energy.

| Up to (eV) | ε₁(0) so far | Electrons' worth of strength |
| --- | --- | --- |
| 7 | 1.000 | 0.01 |
| 8 | 1.003 | 0.09 |
| 9 | 1.017 | 0.65 |
| 10 | 1.047 | 2.07 |
| 11 | 1.084 | 4.26 |
| 12 | 1.129 | 7.43 |
| 13 | 1.183 | 11.90 |
| 14 | 1.234 | 16.77 |
| 16 | 1.331 | 28.30 |
| 18 | 1.438 | 44.79 |
| 20 | 1.534 | 63.10 |
| 22 | 1.631 | 85.66 |
| 24 | 1.702 | 105.44 |
| 26 | 1.743 | 119.01 |
| 28 | 1.769 | 128.99 |
| 30 | 1.782 | 134.80 |
| all | 1.800 | 151.01 |

A complete set of bands would give about the cell's 394 electrons, so 243 are missing, all in transitions above 27.2 eV. One electron's strength at the energy ΔE adds (4π e² ħ²/mV)/ΔE² = 1.89 eV²/ΔE² to the static permittivity. So the permittivity here is too low, by at most 243 × 1.89/27.2² = 0.62, and by less as far as those transitions lie higher.

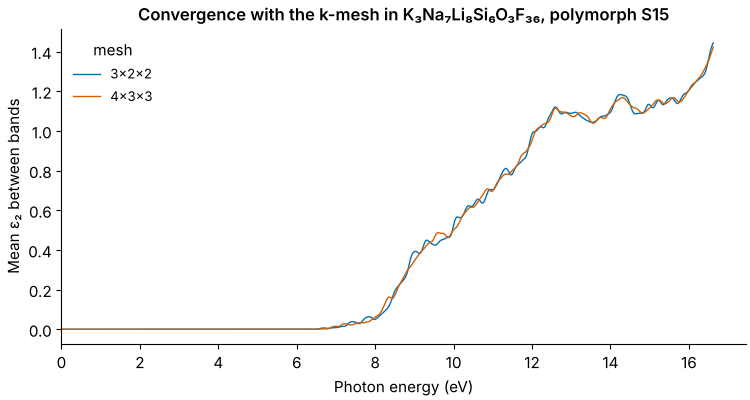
The mean ε₂ of transitions between bands on each k-mesh, as calculated, with no shift and no further smoothing.

#### The gap

The band edges were sought on the finer mesh and in a further run at the held density, at Γ and at the band edges' own points. These are VASP's levels in eV round the gap, where the edges and the least direct gap lie.

```
 k-point     1 :       0.0000    0.0000    0.0000
  band No.  band energies     occupation
    196      -0.0934      2.00000
    197      -0.0064      2.00000
    198       6.6239      0.00000
    199       8.1871      0.00000
```

So r²SCAN+rVV10 has the valence top at Γ and the conduction bottom at Γ, and its gap is 6.6239 − (-0.0064) = 6.630 eV. The least direct gap is 6.630 eV, at Γ.

A semilocal functional tends to make gaps too narrow, so the levels were calculated again in the hybrid HSE06. A gap needs fewer k-points than a spectrum does. It was run at 500 eV on a 2×2×2 mesh, with the band edges' own points added at no weight where the mesh lacks them. r²SCAN was run first with the same settings and no rVV10, to give the starting orbitals and a gap to compare with.

```
 k-point     1 :       0.0000    0.0000    0.0000
  band No.  band energies     occupation
    196      -0.0828      2.00000
    197       0.0037      2.00000
    198       6.7574      0.00000
    199       8.3748      0.00000
```

Its gap is 6.7574 − 0.0037 = 6.754 eV, and its least direct gap among these few points 6.754 eV. The hybrid then took these settings and cycles.

```
ENCUT = 500
NBANDS = 208
GGA = PE
LHFCALC = True
HFSCREEN = 0.20787
PRECFOCK = Fast
```

```
       N       E                     dE             d eps       ncg     rms          rms(c)
DAV:   1    -0.423457910309E+03   -0.42346E+03   -0.34937E+00  4144   0.878E+00    0.317E+00
DAV:   2    -0.423497540566E+03   -0.39630E-01   -0.34170E-01  5288   0.289E+00    0.273E+00
DAV:   3    -0.423491309387E+03    0.62312E-02   -0.25824E-02  5008   0.709E-01    0.212E+00
DAV:   4    -0.423488111774E+03    0.31976E-02   -0.75859E-03  3472   0.414E-01    0.163E+00
DAV:   5    -0.423486804820E+03    0.13070E-02   -0.23255E-03  2392   0.236E-01    0.124E+00
DAV:   6    -0.423486166232E+03    0.63859E-03   -0.11589E-03  1992   0.198E-01    0.939E-01
DAV:   7    -0.423485861832E+03    0.30440E-03   -0.10385E-03  1888   0.198E-01
   1 F= -.42348586E+03 E0= -.42348586E+03  d E =-.271463E-40
```

These are its levels at every point that was run.

```
 k-point     1 :       0.0000    0.0000    0.0000
  band No.  band energies     occupation
    196      -1.0676      2.00000
    197      -0.9739      2.00000
    198       6.9843      0.00000
    199       8.6243      0.00000
 k-point     2 :       0.5000    0.0000    0.0000
  band No.  band energies     occupation
    196      -1.0680      2.00000
    197      -1.0272      2.00000
    198       7.7625      0.00000
    199       8.2424      0.00000
 k-point     3 :       0.0000    0.5000    0.0000
  band No.  band energies     occupation
    196      -1.0680      2.00000
    197      -0.9759      2.00000
    198       7.5064      0.00000
    199       7.8244      0.00000
 k-point     4 :       0.5000    0.5000    0.0000
  band No.  band energies     occupation
    196      -1.0675      2.00000
    197      -1.0284      2.00000
    198       8.0521      0.00000
    199       8.4559      0.00000
 k-point     5 :       0.0000    0.0000    0.5000
  band No.  band energies     occupation
    196      -1.0696      2.00000
    197      -0.9749      2.00000
    198       7.5373      0.00000
    199       7.7030      0.00000
 k-point     6 :       0.5000    0.0000    0.5000
  band No.  band energies     occupation
    196      -1.0681      2.00000
    197      -1.0276      2.00000
    198       8.0867      0.00000
    199       8.2262      0.00000
 k-point     7 :       0.0000    0.5000    0.5000
  band No.  band energies     occupation
    196      -1.0674      2.00000
    197      -0.9747      2.00000
    198       7.5941      0.00000
    199       7.7152      0.00000
 k-point     8 :       0.5000    0.5000    0.5000
  band No.  band energies     occupation
    196      -1.0678      2.00000
    197      -1.0281      2.00000
    198       8.2136      0.00000
    199       8.2733      0.00000
```

The valence top lies at Γ and the conduction bottom at Γ, so the gap is 6.9843 − (-0.9739) = 7.958 eV. Among these points the least direct gap is 7.958 eV, at Γ. At the same settings the hybrid thus changes the gap by +1.204 eV. Those settings, with no rVV10, a lower cutoff and fewer points, take the gap from r²SCAN+rVV10's 6.630 to 6.754 eV, which no error bar here covers. Against the gap of the spectrum's own bands, HSE06's lies 7.9582 − 6.6303 = 1.3279 eV higher. Moving all their empty levels up by that puts their least direct gap at 6.630 + 1.328 = 7.96 eV.

For an error bar both were run again on a 2×1×1 mesh. First r²SCAN, then HSE06:

```
 k-point     1 :       0.0000    0.0000    0.0000
  band No.  band energies     occupation
    196      -0.0815      2.00000
    197       0.0050      2.00000
    198       6.7577      0.00000
    199       8.3753      0.00000
```

```
 k-point     1 :       0.0000    0.0000    0.0000
  band No.  band energies     occupation
    196      -1.0678      2.00000
    197      -0.9740      2.00000
    198       6.9868      0.00000
    199       8.6247      0.00000
```

Here the gaps are 6.7577 − 0.0050 = 6.753 eV and 6.9868 − (-0.9740) = 7.961 eV, so the hybrid's change is +1.208 eV. HSE06's gaps on the two meshes differ by |7.9582 − 7.9608| = 0.0026 eV.

Spin–orbit coupling was left out, since no p, d or f shell of arsenic or a heavier element makes up 5% of either band edge.

#### Which transitions are allowed

A transition's oscillator strength along an axis is f = ΔE |r|² / (ħ²/2m), with r the dipole between its two states, read from VASP's file WAVEDER. It is added up over degenerate levels, for one spin. ħ²/2m is 3.810 eV Å². Here and below, physical constants are CODATA's. V1 is the highest filled band and C1 the lowest empty one. Here a transition counts as allowed if f reaches 0.05 along some axis, as forbidden if it stays under 0.001, and as weak in between. These are the lowest at the points of the further run, among those from at most the 11 highest filled bands to at most the 7 lowest empty ones, with r²SCAN+rVV10's own energies.

At Γ:

| ΔE (eV) | From | To | r² along x, y, z (Å²) | f along x | f along y | f along z | Kind |
| --- | --- | --- | --- | --- | --- | --- | --- |
| 6.630 | V1 (O p 71% and F p 28%) | C1 (K s 31%, F s 29%, Na s 19% and Si s 12%) | 0.0053, 0.0070, 0.0044 | 0.0091 | 0.0122 | 0.0076 | weak |
| 6.717 | V2 (O p 71% and F p 28%) | C1 (K s 31%, F s 29%, Na s 19% and Si s 12%) | 0.0005, 0.0035, 0.0104 | 0.0009 | 0.0062 | 0.0183 | weak |
| 6.892 | V3 (O p 70% and F p 29%) | C1 (K s 31%, F s 29%, Na s 19% and Si s 12%) | 0.0047, 0.0020, 0.0158 | 0.0085 | 0.0036 | 0.0286 | weak |
| 7.006 | V4 (O p 70% and F p 27%) | C1 (K s 31%, F s 29%, Na s 19% and Si s 12%) | 0.0000, 0.0110, 0.0062 | 0.0000 | 0.0202 | 0.0114 | weak |
| 7.135 | V5 (O p 65% and F p 32%) | C1 (K s 31%, F s 29%, Na s 19% and Si s 12%) | 0.0025, 0.0031, 0.0001 | 0.0047 | 0.0059 | 0.0001 | weak |
| 7.299 | V6 (O p 64% and F p 33%) | C1 (K s 31%, F s 29%, Na s 19% and Si s 12%) | 0.0039, 0.0107, 0.0015 | 0.0075 | 0.0206 | 0.0030 | weak |
| 7.687 | V7 (F p 98%) | C1 (K s 31%, F s 29%, Na s 19% and Si s 12%) | 0.0213, 0.0003, 0.0023 | 0.0430 | 0.0005 | 0.0046 | weak |
| 7.790 | V8 (F p 98%) | C1 (K s 31%, F s 29%, Na s 19% and Si s 12%) | 0.0019, 0.0044, 0.0252 | 0.0038 | 0.0090 | 0.0515 | allowed |
| 7.881 | V9 (F p 98%) | C1 (K s 31%, F s 29%, Na s 19% and Si s 12%) | 0.0263, 0.0014, 0.0059 | 0.0543 | 0.0028 | 0.0121 | allowed |
| 7.924 | V10 (F p 98%) | C1 (K s 31%, F s 29%, Na s 19% and Si s 12%) | 0.0007, 0.0343, 0.0103 | 0.0015 | 0.0714 | 0.0215 | allowed |
| 7.998 | V11 (F p 98%) | C1 (K s 31%, F s 29%, Na s 19% and Si s 12%) | 0.0013, 0.0004, 0.0065 | 0.0027 | 0.0009 | 0.0137 | weak |
| 8.193 | V1 (O p 71% and F p 28%) | C2 (F p 33%, K s 18%, F s 15% and Na s 12%) | 0.0049, 0.0006, 0.0004 | 0.0106 | 0.0012 | 0.0009 | weak |

The lowest transition, at Γ, goes from O p 71% and F p 28% to K s 31%, F s 29%, Na s 19% and Si s 12%. It is weak, with f = 0.012 along y. The lowest allowed one at the points listed lies 1.160 eV higher, at Γ.

#### The spectrum

These are rows of VASP's imaginary part, every 0.1 eV and then every 0.5, on the 4×3×3 mesh, from just under the gap, before any shift.

```
  frequency dependent IMAGINARY DIELECTRIC FUNCTION (independent particle, no local field effects) density-density
     E(ev)      X         Y         Z
    6.400000    0.000006    0.000009    0.000005
    6.500000    0.000236    0.000322    0.000219
    6.600000    0.001202    0.001780    0.001616
    6.700000    0.000993    0.001963    0.003258
    6.800000    0.002265    0.002880    0.004593
    6.900000    0.008620    0.011582    0.015075
    7.000000    0.006494    0.013987    0.021946
    7.100000    0.008467    0.013387    0.027100
    7.200000    0.016211    0.021790    0.044648
    7.300000    0.011270    0.025791    0.038468
    7.400000    0.013318    0.020010    0.033255
    7.500000    0.021213    0.027199    0.034990
    7.600000    0.029282    0.038922    0.031278
    7.700000    0.032937    0.034720    0.032219
    7.800000    0.031026    0.038416    0.039614
    7.900000    0.047362    0.046145    0.045173
    8.000000    0.063124    0.051766    0.066962
    8.100000    0.067523    0.072690    0.083716
    8.200000    0.106634    0.109561    0.112725
    8.300000    0.127995    0.156040    0.169875
    8.400000    0.133087    0.178758    0.162802
    8.500000    0.165616    0.189648    0.155380
    8.600000    0.225758    0.234147    0.187530
    8.700000    0.255555    0.280535    0.228245
    8.800000    0.303733    0.281951    0.284578
    8.900000    0.342007    0.283784    0.327584
    9.000000    0.363567    0.311694    0.359081
    9.100000    0.374467    0.355102    0.377787
    9.200000    0.377569    0.414829    0.399314
    9.300000    0.396160    0.450076    0.415610
    9.400000    0.431247    0.447295    0.444952
    9.500000    0.438658    0.464709    0.475464
    9.600000    0.460737    0.486321    0.498882
    9.700000    0.472396    0.455810    0.518675
    9.800000    0.460252    0.470035    0.492641
    9.900000    0.478978    0.462917    0.474935
   10.000000    0.484362    0.504500    0.513758
   10.100000    0.505431    0.537787    0.523907
   10.200000    0.555897    0.588184    0.542504
   10.300000    0.603490    0.581727    0.585405
   10.400000    0.646869    0.579340    0.609801
   10.500000    0.637661    0.593590    0.614888
   10.600000    0.649029    0.595697    0.664911
   10.700000    0.674533    0.600824    0.710480
   10.800000    0.710785    0.652383    0.725431
   10.900000    0.742527    0.677724    0.692003
   11.000000    0.742164    0.685459    0.669725
   11.100000    0.759283    0.736278    0.714448
   11.200000    0.765215    0.779219    0.735459
   11.300000    0.776888    0.792182    0.772201
   11.400000    0.774214    0.772555    0.799437
   11.500000    0.786742    0.799042    0.817022
   11.600000    0.787736    0.819826    0.848575
   11.700000    0.837969    0.861929    0.891555
   11.800000    0.868855    0.889345    0.908374
   11.900000    0.877955    0.918715    0.939522
   12.000000    0.922729    0.938000    0.995271
   12.100000    0.979420    0.965131    1.059860
   12.200000    1.007076    0.985073    1.066629
   12.300000    1.024672    1.024439    1.056816
   12.400000    1.033485    1.025687    1.067306
   12.500000    1.067565    1.059631    1.106769
   12.600000    1.101324    1.096825    1.145423
   12.700000    1.094431    1.079132    1.124351
   12.800000    1.108205    1.074927    1.109079
   12.900000    1.088436    1.097523    1.074247
   13.000000    1.076585    1.114241    1.021377
   13.100000    1.125529    1.107955    0.992828
   13.200000    1.146631    1.104806    1.024018
   13.300000    1.124827    1.084128    1.051767
   13.400000    1.099030    1.067320    1.056256
   13.500000    1.101031    1.012836    1.026676
   13.600000    1.101454    0.984686    1.036573
   13.700000    1.117839    1.009602    1.062929
   13.800000    1.106722    1.021134    1.071768
   13.900000    1.077071    1.036985    1.096719
   14.000000    1.106578    1.097776    1.133550
   14.100000    1.128008    1.141113    1.153677
   14.200000    1.147663    1.157905    1.161754
   14.300000    1.183613    1.149578    1.178060
   14.400000    1.168016    1.132068    1.163428
   14.500000    1.138712    1.116640    1.140602
   14.600000    1.141575    1.085796    1.119669
   14.700000    1.155232    1.068738    1.091852
   14.800000    1.161510    1.047917    1.061842
   14.900000    1.187481    1.032777    1.071691
   15.000000    1.197342    1.052561    1.099053
   15.100000    1.234847    1.095108    1.085314
   15.200000    1.250955    1.111560    1.106158
   15.300000    1.213527    1.105285    1.118437
   15.400000    1.203679    1.125659    1.084273
   15.500000    1.205388    1.172421    1.076598
   15.600000    1.207689    1.206835    1.087789
   15.700000    1.198206    1.184936    1.074053
   15.800000    1.180486    1.176774    1.087338
   15.900000    1.197843    1.210090    1.119374
   16.000000    1.241829    1.227954    1.144264
   16.100000    1.267299    1.252378    1.156463
   16.200000    1.276863    1.284767    1.199056
   16.300000    1.309839    1.274478    1.253911
   16.400000    1.332181    1.276880    1.326785
   16.500000    1.356389    1.324684    1.382380
   16.600000    1.438995    1.402386    1.400794
   17.000000    1.572760    1.507199    1.637714
   17.500000    1.418756    1.503459    1.520141
   18.000000    1.336185    1.500491    1.472922
   18.500000    1.462810    1.403358    1.422045
   19.000000    1.450956    1.422961    1.349067
   19.500000    1.406980    1.452732    1.385181
   20.000000    1.449198    1.626281    1.441395
   20.500000    1.405287    1.834993    1.612087
   21.000000    1.481891    1.799409    1.727137
   21.500000    1.517043    1.626723    1.737145
   22.000000    1.413269    1.398181    1.462420
   22.500000    1.388550    1.353837    1.310120
   23.000000    1.403840    1.325410    1.342523
   23.500000    1.287826    1.217420    1.213634
```

Every transition under 30 eV was moved up by the 1.328 eV that brings the gap to HSE06's, with its dipole kept, and ε₁ was found again. That takes the mean static permittivity from 1.80 to 1.74, with principal values from 1.74 to 1.74.

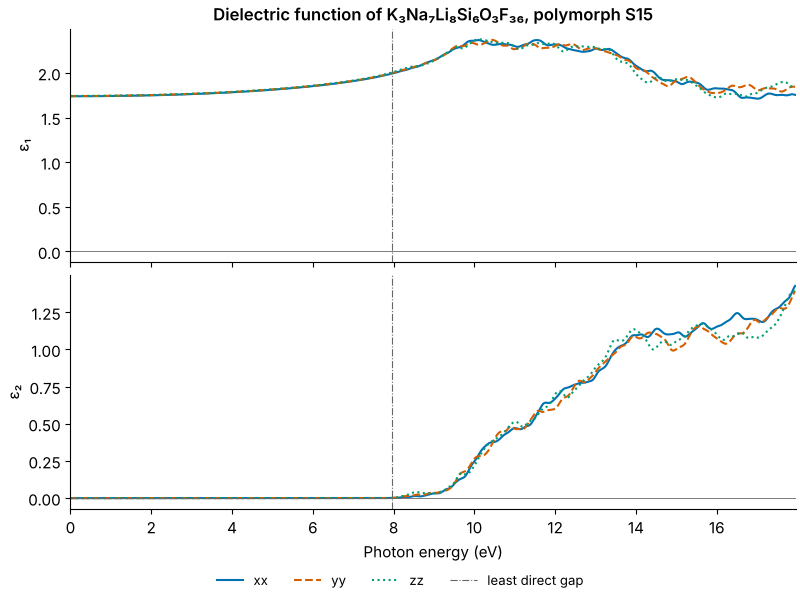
The real (top) and imaginary (bottom) diagonal parts of the dielectric tensor from independent transitions in r²SCAN+rVV10, moved up by 1.33 eV to HSE06's gap, smoothed by 0.05 eV.

The table gives the tensor that results, in the axes above, each value as a mean over 0.02 eV. The complex index is n + ik = √ε, the absorption coefficient is α = 4πk/λ, and the reflectance face on is |(√ε − 1)/(√ε + 1)|². In the table n, k and α are those of the mean of the tensor's diagonal, and R is the mean over its three principal polarisations.

| Energy (eV) | ε₁ xx | ε₁ yy | ε₁ zz | ε₁ xy | ε₁ xz | ε₁ yz | ε₂ xx | ε₂ yy | ε₂ zz | ε₂ xy | ε₂ xz | ε₂ yz | n | k | α (1/µm) | R (%) |
| --- | --- | --- | --- | --- | --- | --- | --- | --- | --- | --- | --- | --- | --- | --- | --- | --- |
| 0.0 | 1.74 | 1.74 | 1.74 | 0.00 | 0.00 | 0.00 | 0.00 | 0.00 | 0.00 | 0.00 | 0.00 | 0.00 | 1.319 | 0.000 | 0.00 | 1.9 |
| 0.5 | 1.74 | 1.74 | 1.74 | 0.00 | 0.00 | 0.00 | 0.00 | 0.00 | 0.00 | 0.00 | 0.00 | 0.00 | 1.319 | 0.000 | 0.00 | 1.9 |
| 1.0 | 1.74 | 1.74 | 1.74 | 0.00 | 0.00 | 0.00 | 0.00 | 0.00 | 0.00 | 0.00 | 0.00 | 0.00 | 1.320 | 0.000 | 0.00 | 1.9 |
| 1.5 | 1.74 | 1.75 | 1.75 | 0.00 | 0.00 | 0.00 | 0.00 | 0.00 | 0.00 | 0.00 | 0.00 | 0.00 | 1.321 | 0.000 | 0.00 | 1.9 |
| 2.0 | 1.75 | 1.75 | 1.75 | 0.00 | 0.00 | 0.00 | 0.00 | 0.00 | 0.00 | 0.00 | 0.00 | 0.00 | 1.323 | 0.000 | 0.00 | 1.9 |
| 2.5 | 1.75 | 1.76 | 1.76 | 0.00 | 0.00 | 0.00 | 0.00 | 0.00 | 0.00 | 0.00 | 0.00 | 0.00 | 1.325 | 0.000 | 0.00 | 2.0 |
| 3.0 | 1.76 | 1.76 | 1.77 | 0.00 | 0.00 | 0.00 | 0.00 | 0.00 | 0.00 | 0.00 | 0.00 | 0.00 | 1.328 | 0.000 | 0.00 | 2.0 |
| 3.5 | 1.77 | 1.77 | 1.78 | 0.00 | 0.00 | 0.00 | 0.00 | 0.00 | 0.00 | 0.00 | 0.00 | 0.00 | 1.332 | 0.000 | 0.00 | 2.0 |
| 4.0 | 1.78 | 1.79 | 1.79 | 0.00 | 0.00 | 0.00 | 0.00 | 0.00 | 0.00 | 0.00 | 0.00 | 0.00 | 1.336 | 0.000 | 0.00 | 2.1 |
| 4.5 | 1.80 | 1.80 | 1.80 | 0.00 | 0.00 | 0.00 | 0.00 | 0.00 | 0.00 | 0.00 | 0.00 | 0.00 | 1.341 | 0.000 | 0.00 | 2.1 |
| 5.0 | 1.81 | 1.81 | 1.82 | 0.00 | 0.00 | 0.00 | 0.00 | 0.00 | 0.00 | 0.00 | 0.00 | 0.00 | 1.347 | 0.000 | 0.00 | 2.2 |
| 5.5 | 1.83 | 1.83 | 1.83 | 0.00 | 0.00 | 0.00 | 0.00 | 0.00 | 0.00 | 0.00 | 0.00 | 0.00 | 1.354 | 0.000 | 0.00 | 2.3 |
| 6.0 | 1.85 | 1.85 | 1.86 | 0.00 | 0.00 | 0.00 | 0.00 | 0.00 | 0.00 | 0.00 | 0.00 | 0.00 | 1.362 | 0.000 | 0.00 | 2.3 |
| 6.5 | 1.88 | 1.88 | 1.88 | 0.00 | 0.00 | 0.00 | 0.00 | 0.00 | 0.00 | 0.00 | 0.00 | 0.00 | 1.371 | 0.000 | 0.00 | 2.4 |
| 7.0 | 1.91 | 1.91 | 1.91 | 0.00 | 0.00 | 0.00 | 0.00 | 0.00 | 0.00 | 0.00 | 0.00 | 0.00 | 1.382 | 0.000 | 0.00 | 2.6 |
| 7.1 | 1.92 | 1.92 | 1.92 | 0.00 | 0.00 | 0.00 | 0.00 | 0.00 | 0.00 | 0.00 | 0.00 | 0.00 | 1.385 | 0.000 | 0.00 | 2.6 |
| 7.2 | 1.92 | 1.93 | 1.93 | 0.00 | 0.00 | 0.00 | 0.00 | 0.00 | 0.00 | 0.00 | 0.00 | 0.00 | 1.388 | 0.000 | 0.00 | 2.6 |
| 7.3 | 1.93 | 1.93 | 1.94 | 0.00 | 0.00 | 0.00 | 0.00 | 0.00 | 0.00 | 0.00 | 0.00 | 0.00 | 1.390 | 0.000 | 0.00 | 2.7 |
| 7.4 | 1.94 | 1.94 | 1.95 | 0.00 | 0.00 | 0.00 | 0.00 | 0.00 | 0.00 | 0.00 | 0.00 | 0.00 | 1.393 | 0.000 | 0.00 | 2.7 |
| 7.5 | 1.95 | 1.95 | 1.95 | 0.00 | 0.00 | 0.00 | 0.00 | 0.00 | 0.00 | 0.00 | 0.00 | 0.00 | 1.397 | 0.000 | 0.00 | 2.7 |
| 7.6 | 1.96 | 1.96 | 1.96 | 0.00 | 0.00 | 0.00 | 0.00 | 0.00 | 0.00 | 0.00 | 0.00 | 0.00 | 1.400 | 0.000 | 0.00 | 2.8 |
| 7.7 | 1.96 | 1.97 | 1.97 | 0.00 | 0.00 | 0.00 | 0.00 | 0.00 | 0.00 | 0.00 | 0.00 | 0.00 | 1.403 | 0.000 | 0.00 | 2.8 |
| 7.8 | 1.97 | 1.98 | 1.98 | 0.00 | 0.00 | 0.00 | 0.00 | 0.00 | 0.00 | 0.00 | 0.00 | 0.00 | 1.407 | 0.000 | 0.00 | 2.9 |
| 7.9 | 1.99 | 1.99 | 2.00 | 0.00 | 0.00 | 0.00 | 0.00 | 0.00 | 0.00 | 0.00 | 0.00 | 0.00 | 1.411 | 0.000 | 0.00 | 2.9 |
| 8.0 | 2.00 | 2.00 | 2.01 | 0.00 | 0.00 | 0.00 | 0.00 | 0.00 | 0.00 | 0.00 | 0.00 | 0.00 | 1.415 | 0.001 | 0.06 | 3.0 |
| 8.1 | 2.01 | 2.02 | 2.02 | 0.00 | -0.01 | 0.00 | 0.00 | 0.00 | 0.00 | 0.00 | 0.00 | 0.00 | 1.420 | 0.001 | 0.07 | 3.0 |
| 8.2 | 2.02 | 2.03 | 2.04 | 0.00 | -0.01 | 0.00 | 0.01 | 0.01 | 0.01 | 0.00 | -0.01 | 0.01 | 1.426 | 0.003 | 0.26 | 3.1 |
| 8.3 | 2.03 | 2.04 | 2.05 | 0.01 | 0.00 | 0.00 | 0.01 | 0.01 | 0.02 | 0.00 | 0.00 | 0.01 | 1.428 | 0.005 | 0.44 | 3.1 |
| 8.4 | 2.05 | 2.05 | 2.06 | 0.01 | -0.01 | -0.01 | 0.01 | 0.01 | 0.02 | 0.00 | 0.00 | 0.01 | 1.433 | 0.005 | 0.43 | 3.2 |
| 8.5 | 2.06 | 2.07 | 2.07 | 0.01 | 0.00 | -0.01 | 0.02 | 0.02 | 0.04 | 0.00 | -0.01 | 0.00 | 1.438 | 0.009 | 0.76 | 3.2 |
| 8.6 | 2.07 | 2.08 | 2.07 | 0.01 | 0.00 | -0.01 | 0.01 | 0.03 | 0.04 | 0.00 | -0.01 | 0.00 | 1.439 | 0.009 | 0.80 | 3.2 |
| 8.7 | 2.09 | 2.09 | 2.08 | 0.01 | 0.00 | 0.00 | 0.01 | 0.02 | 0.03 | 0.00 | -0.01 | -0.01 | 1.445 | 0.008 | 0.67 | 3.3 |
| 8.8 | 2.11 | 2.11 | 2.10 | 0.01 | 0.01 | 0.00 | 0.02 | 0.02 | 0.03 | 0.00 | -0.01 | -0.01 | 1.452 | 0.009 | 0.80 | 3.4 |
| 8.9 | 2.13 | 2.13 | 2.11 | 0.01 | 0.01 | 0.01 | 0.03 | 0.04 | 0.03 | 0.01 | 0.00 | 0.00 | 1.457 | 0.011 | 0.99 | 3.5 |
| 9.0 | 2.14 | 2.14 | 2.14 | 0.00 | 0.01 | 0.01 | 0.03 | 0.04 | 0.03 | 0.00 | 0.00 | 0.01 | 1.463 | 0.011 | 1.03 | 3.5 |
| 9.1 | 2.16 | 2.16 | 2.16 | 0.01 | 0.01 | 0.00 | 0.03 | 0.04 | 0.04 | 0.01 | 0.00 | 0.01 | 1.471 | 0.012 | 1.11 | 3.6 |
| 9.2 | 2.20 | 2.19 | 2.19 | 0.00 | 0.00 | 0.00 | 0.04 | 0.04 | 0.04 | 0.01 | 0.00 | 0.01 | 1.480 | 0.014 | 1.34 | 3.8 |
| 9.3 | 2.21 | 2.21 | 2.22 | 0.00 | 0.00 | -0.01 | 0.06 | 0.05 | 0.06 | 0.00 | -0.01 | 0.01 | 1.489 | 0.019 | 1.83 | 3.9 |
| 9.4 | 2.24 | 2.25 | 2.24 | 0.00 | 0.01 | 0.00 | 0.06 | 0.07 | 0.08 | 0.00 | 0.00 | -0.01 | 1.498 | 0.023 | 2.21 | 4.0 |
| 9.5 | 2.27 | 2.29 | 2.28 | 0.00 | 0.01 | 0.02 | 0.10 | 0.10 | 0.10 | 0.00 | 0.00 | 0.02 | 1.510 | 0.032 | 3.08 | 4.1 |
| 9.6 | 2.28 | 2.31 | 2.30 | 0.01 | 0.01 | 0.00 | 0.12 | 0.15 | 0.15 | 0.00 | 0.01 | 0.02 | 1.516 | 0.046 | 4.51 | 4.2 |
| 9.7 | 2.30 | 2.30 | 2.27 | -0.01 | -0.01 | -0.01 | 0.13 | 0.18 | 0.17 | 0.01 | 0.02 | 0.01 | 1.513 | 0.053 | 5.25 | 4.2 |
| 9.8 | 2.34 | 2.31 | 2.29 | -0.01 | -0.03 | -0.01 | 0.15 | 0.18 | 0.15 | -0.02 | -0.01 | 0.02 | 1.523 | 0.053 | 5.25 | 4.3 |
| 9.9 | 2.36 | 2.34 | 2.33 | 0.01 | 0.00 | -0.02 | 0.21 | 0.22 | 0.18 | -0.02 | -0.02 | 0.01 | 1.533 | 0.067 | 6.69 | 4.5 |
| 10.0 | 2.36 | 2.33 | 2.36 | 0.00 | 0.00 | -0.01 | 0.25 | 0.27 | 0.22 | -0.01 | -0.01 | 0.01 | 1.535 | 0.079 | 8.03 | 4.6 |
| 10.1 | 2.37 | 2.31 | 2.38 | 0.00 | 0.01 | -0.01 | 0.29 | 0.28 | 0.27 | -0.02 | -0.03 | 0.01 | 1.537 | 0.091 | 9.36 | 4.6 |
| 10.2 | 2.35 | 2.32 | 2.37 | 0.02 | 0.04 | -0.02 | 0.33 | 0.28 | 0.31 | -0.01 | 0.00 | 0.01 | 1.536 | 0.101 | 10.42 | 4.6 |
| 10.3 | 2.34 | 2.35 | 2.36 | 0.00 | 0.01 | -0.02 | 0.36 | 0.30 | 0.35 | 0.00 | 0.03 | 0.00 | 1.537 | 0.110 | 11.45 | 4.7 |
| 10.4 | 2.32 | 2.37 | 2.35 | 0.00 | 0.00 | -0.01 | 0.38 | 0.34 | 0.37 | -0.02 | 0.01 | 0.00 | 1.536 | 0.119 | 12.51 | 4.7 |
| 10.5 | 2.31 | 2.37 | 2.34 | 0.02 | -0.01 | -0.01 | 0.38 | 0.40 | 0.40 | -0.02 | 0.02 | 0.00 | 1.535 | 0.128 | 13.59 | 4.7 |
| 10.6 | 2.32 | 2.34 | 2.34 | 0.02 | -0.03 | -0.02 | 0.39 | 0.44 | 0.41 | -0.02 | 0.00 | 0.00 | 1.533 | 0.134 | 14.45 | 4.7 |
| 10.7 | 2.33 | 2.30 | 2.34 | 0.04 | 0.00 | -0.01 | 0.42 | 0.45 | 0.43 | -0.03 | -0.03 | -0.02 | 1.530 | 0.142 | 15.41 | 4.7 |
| 10.8 | 2.31 | 2.31 | 2.34 | 0.06 | 0.02 | 0.01 | 0.43 | 0.45 | 0.46 | 0.01 | -0.02 | 0.00 | 1.531 | 0.146 | 16.02 | 4.7 |
| 10.9 | 2.32 | 2.28 | 2.32 | 0.04 | 0.02 | -0.01 | 0.46 | 0.50 | 0.50 | 0.04 | -0.01 | 0.01 | 1.527 | 0.158 | 17.51 | 4.7 |
| 11.0 | 2.30 | 2.26 | 2.29 | 0.01 | 0.02 | -0.02 | 0.47 | 0.46 | 0.52 | 0.03 | 0.00 | 0.00 | 1.520 | 0.159 | 17.74 | 4.6 |
| 11.1 | 2.29 | 2.28 | 2.26 | 0.00 | 0.02 | -0.02 | 0.46 | 0.47 | 0.50 | 0.02 | 0.01 | -0.01 | 1.516 | 0.158 | 17.77 | 4.6 |
| 11.2 | 2.32 | 2.29 | 2.28 | -0.01 | 0.01 | 0.00 | 0.47 | 0.46 | 0.47 | 0.01 | 0.02 | -0.01 | 1.523 | 0.153 | 17.34 | 4.6 |
| 11.3 | 2.32 | 2.33 | 2.31 | -0.01 | 0.00 | 0.00 | 0.49 | 0.49 | 0.50 | -0.01 | 0.01 | 0.01 | 1.531 | 0.161 | 18.46 | 4.8 |
| 11.4 | 2.35 | 2.33 | 2.31 | 0.02 | -0.01 | -0.01 | 0.49 | 0.53 | 0.52 | -0.01 | 0.01 | 0.01 | 1.535 | 0.168 | 19.37 | 4.9 |
| 11.5 | 2.37 | 2.32 | 2.33 | 0.02 | 0.00 | -0.01 | 0.54 | 0.57 | 0.53 | 0.00 | -0.01 | 0.01 | 1.540 | 0.179 | 20.83 | 5.0 |
| 11.6 | 2.37 | 2.27 | 2.34 | 0.03 | 0.03 | -0.02 | 0.59 | 0.59 | 0.57 | -0.01 | 0.00 | 0.02 | 1.537 | 0.190 | 22.34 | 5.0 |
| 11.7 | 2.34 | 2.28 | 2.32 | 0.04 | 0.01 | -0.04 | 0.64 | 0.58 | 0.61 | 0.00 | 0.03 | 0.00 | 1.534 | 0.198 | 23.46 | 5.0 |
| 11.8 | 2.30 | 2.28 | 2.32 | 0.04 | -0.01 | -0.02 | 0.64 | 0.59 | 0.61 | 0.01 | 0.02 | 0.00 | 1.530 | 0.201 | 24.04 | 5.0 |
| 11.9 | 2.32 | 2.28 | 2.34 | 0.04 | -0.02 | -0.04 | 0.64 | 0.59 | 0.65 | 0.02 | 0.00 | 0.00 | 1.534 | 0.205 | 24.67 | 5.1 |
| 12.0 | 2.32 | 2.30 | 2.32 | 0.03 | 0.00 | -0.04 | 0.67 | 0.60 | 0.70 | 0.04 | -0.01 | -0.01 | 1.535 | 0.214 | 26.02 | 5.1 |
| 12.1 | 2.32 | 2.33 | 2.27 | 0.01 | 0.02 | -0.03 | 0.70 | 0.64 | 0.73 | 0.03 | 0.01 | -0.02 | 1.535 | 0.224 | 27.42 | 5.2 |
| 12.2 | 2.30 | 2.31 | 2.23 | 0.01 | 0.01 | -0.03 | 0.74 | 0.68 | 0.71 | 0.02 | 0.02 | -0.03 | 1.527 | 0.231 | 28.62 | 5.1 |
| 12.3 | 2.27 | 2.31 | 2.26 | 0.02 | -0.01 | -0.02 | 0.74 | 0.68 | 0.67 | 0.02 | 0.02 | -0.03 | 1.526 | 0.228 | 28.39 | 5.1 |
| 12.4 | 2.26 | 2.33 | 2.30 | 0.02 | -0.02 | -0.02 | 0.75 | 0.72 | 0.70 | 0.02 | 0.02 | -0.03 | 1.534 | 0.236 | 29.70 | 5.3 |
| 12.5 | 2.25 | 2.31 | 2.29 | 0.03 | -0.03 | -0.01 | 0.76 | 0.77 | 0.73 | 0.03 | 0.00 | -0.03 | 1.532 | 0.246 | 31.19 | 5.3 |
| 12.6 | 2.24 | 2.27 | 2.30 | 0.02 | -0.02 | -0.01 | 0.78 | 0.80 | 0.76 | 0.04 | -0.02 | -0.02 | 1.529 | 0.254 | 32.45 | 5.3 |
| 12.7 | 2.23 | 2.25 | 2.29 | 0.02 | 0.00 | -0.02 | 0.77 | 0.78 | 0.79 | 0.05 | -0.03 | -0.01 | 1.525 | 0.256 | 32.98 | 5.3 |
| 12.8 | 2.24 | 2.27 | 2.29 | 0.00 | 0.02 | -0.03 | 0.78 | 0.79 | 0.81 | 0.06 | -0.01 | -0.02 | 1.529 | 0.260 | 33.71 | 5.4 |
| 12.9 | 2.25 | 2.27 | 2.29 | -0.02 | 0.02 | -0.03 | 0.79 | 0.82 | 0.84 | 0.05 | 0.00 | -0.04 | 1.530 | 0.266 | 34.76 | 5.4 |
| 13.0 | 2.28 | 2.28 | 2.29 | -0.02 | 0.01 | -0.02 | 0.82 | 0.85 | 0.88 | 0.03 | 0.01 | -0.05 | 1.536 | 0.277 | 36.49 | 5.6 |
| 13.1 | 2.26 | 2.26 | 2.27 | -0.01 | 0.00 | 0.00 | 0.86 | 0.88 | 0.90 | 0.03 | 0.02 | -0.05 | 1.531 | 0.289 | 38.34 | 5.6 |
| 13.2 | 2.26 | 2.25 | 2.27 | -0.02 | -0.01 | 0.01 | 0.87 | 0.91 | 0.93 | 0.05 | 0.01 | -0.05 | 1.531 | 0.295 | 39.47 | 5.7 |
| 13.3 | 2.27 | 2.23 | 2.27 | -0.03 | -0.01 | 0.02 | 0.91 | 0.93 | 0.97 | 0.03 | -0.01 | -0.03 | 1.534 | 0.306 | 41.19 | 5.8 |
| 13.4 | 2.26 | 2.22 | 2.24 | -0.03 | 0.01 | 0.00 | 0.97 | 0.96 | 1.05 | 0.02 | 0.00 | -0.03 | 1.531 | 0.324 | 44.00 | 5.9 |
| 13.5 | 2.22 | 2.20 | 2.16 | -0.03 | 0.00 | 0.02 | 1.00 | 0.98 | 1.07 | 0.02 | 0.02 | -0.05 | 1.519 | 0.335 | 45.77 | 5.9 |
| 13.6 | 2.19 | 2.18 | 2.13 | -0.03 | -0.02 | 0.04 | 1.02 | 1.02 | 1.05 | 0.03 | 0.02 | -0.04 | 1.511 | 0.341 | 47.04 | 5.9 |
| 13.7 | 2.17 | 2.15 | 2.12 | -0.05 | -0.03 | 0.04 | 1.03 | 1.03 | 1.06 | 0.02 | 0.00 | -0.02 | 1.505 | 0.345 | 47.95 | 5.9 |
| 13.8 | 2.16 | 2.15 | 2.11 | -0.05 | -0.02 | 0.04 | 1.06 | 1.04 | 1.10 | -0.01 | -0.01 | -0.01 | 1.505 | 0.354 | 49.46 | 5.9 |
| 13.9 | 2.12 | 2.11 | 2.06 | -0.03 | -0.01 | 0.03 | 1.10 | 1.09 | 1.14 | -0.01 | -0.01 | 0.00 | 1.494 | 0.372 | 52.36 | 6.0 |
| 14.0 | 2.08 | 2.05 | 1.99 | -0.02 | -0.01 | 0.02 | 1.09 | 1.09 | 1.13 | -0.02 | -0.02 | 0.01 | 1.475 | 0.374 | 53.04 | 5.8 |
| 14.1 | 2.05 | 2.04 | 1.95 | -0.01 | 0.01 | 0.01 | 1.10 | 1.07 | 1.11 | -0.02 | -0.03 | -0.01 | 1.467 | 0.373 | 53.33 | 5.7 |
| 14.2 | 2.02 | 2.03 | 1.91 | 0.00 | 0.01 | 0.02 | 1.10 | 1.09 | 1.09 | 0.00 | -0.02 | -0.01 | 1.458 | 0.374 | 53.85 | 5.7 |
| 14.3 | 2.02 | 1.99 | 1.88 | -0.02 | 0.02 | 0.03 | 1.08 | 1.12 | 1.04 | -0.02 | -0.01 | 0.00 | 1.451 | 0.372 | 53.86 | 5.6 |
| 14.4 | 2.03 | 1.95 | 1.91 | 0.01 | 0.02 | 0.01 | 1.11 | 1.11 | 0.99 | -0.03 | -0.01 | 0.02 | 1.449 | 0.370 | 53.98 | 5.5 |
| 14.5 | 1.98 | 1.92 | 1.95 | 0.04 | 0.02 | 0.00 | 1.14 | 1.11 | 1.01 | -0.01 | 0.00 | 0.00 | 1.447 | 0.376 | 55.19 | 5.6 |
| 14.6 | 1.93 | 1.89 | 1.95 | 0.03 | 0.02 | 0.01 | 1.13 | 1.09 | 1.05 | 0.03 | 0.01 | 0.00 | 1.438 | 0.379 | 56.05 | 5.5 |
| 14.7 | 1.92 | 1.87 | 1.92 | 0.00 | 0.01 | 0.00 | 1.10 | 1.07 | 1.06 | 0.04 | 0.02 | 0.02 | 1.430 | 0.378 | 56.25 | 5.4 |
| 14.8 | 1.92 | 1.84 | 1.90 | -0.03 | 0.00 | -0.01 | 1.10 | 1.03 | 1.04 | 0.04 | 0.01 | 0.01 | 1.423 | 0.371 | 55.66 | 5.3 |
| 14.9 | 1.91 | 1.88 | 1.93 | -0.04 | 0.00 | -0.01 | 1.10 | 0.98 | 1.03 | 0.01 | 0.01 | 0.00 | 1.428 | 0.364 | 54.94 | 5.2 |
| 15.0 | 1.91 | 1.92 | 1.93 | -0.01 | 0.00 | -0.02 | 1.11 | 1.00 | 1.06 | -0.02 | 0.00 | -0.01 | 1.433 | 0.369 | 56.14 | 5.4 |
| 15.1 | 1.87 | 1.92 | 1.92 | 0.01 | 0.01 | -0.01 | 1.12 | 1.02 | 1.07 | 0.01 | 0.01 | -0.02 | 1.430 | 0.373 | 57.10 | 5.4 |
| 15.2 | 1.88 | 1.94 | 1.93 | -0.01 | 0.01 | 0.00 | 1.08 | 1.03 | 1.09 | 0.02 | 0.02 | -0.02 | 1.434 | 0.371 | 57.22 | 5.4 |
| 15.3 | 1.90 | 1.96 | 1.92 | -0.02 | 0.00 | 0.01 | 1.10 | 1.08 | 1.12 | 0.01 | 0.03 | -0.02 | 1.440 | 0.382 | 59.28 | 5.6 |
| 15.4 | 1.90 | 1.93 | 1.89 | -0.02 | -0.03 | 0.01 | 1.12 | 1.13 | 1.15 | -0.01 | 0.01 | -0.01 | 1.436 | 0.395 | 61.59 | 5.7 |
| 15.5 | 1.89 | 1.89 | 1.85 | 0.01 | -0.02 | 0.00 | 1.14 | 1.15 | 1.16 | -0.02 | -0.02 | -0.01 | 1.428 | 0.403 | 63.39 | 5.7 |
| 15.6 | 1.88 | 1.83 | 1.82 | 0.03 | 0.01 | 0.00 | 1.17 | 1.15 | 1.17 | 0.02 | -0.02 | -0.02 | 1.419 | 0.411 | 64.95 | 5.7 |
| 15.7 | 1.82 | 1.81 | 1.78 | -0.01 | 0.02 | 0.01 | 1.18 | 1.13 | 1.17 | 0.04 | -0.01 | -0.02 | 1.405 | 0.413 | 65.72 | 5.6 |
| 15.8 | 1.81 | 1.78 | 1.76 | -0.02 | 0.01 | 0.01 | 1.14 | 1.12 | 1.15 | 0.02 | 0.01 | -0.02 | 1.396 | 0.407 | 65.24 | 5.5 |
| 15.9 | 1.83 | 1.77 | 1.74 | -0.02 | 0.00 | 0.02 | 1.14 | 1.09 | 1.13 | 0.01 | 0.00 | -0.02 | 1.393 | 0.402 | 64.75 | 5.4 |
| 16.0 | 1.83 | 1.77 | 1.72 | -0.01 | 0.01 | 0.02 | 1.16 | 1.08 | 1.10 | 0.01 | 0.00 | 0.00 | 1.391 | 0.400 | 64.81 | 5.3 |
| 16.1 | 1.82 | 1.78 | 1.73 | 0.00 | 0.02 | -0.01 | 1.16 | 1.05 | 1.07 | 0.02 | 0.00 | 0.00 | 1.390 | 0.394 | 64.22 | 5.2 |
| 16.2 | 1.82 | 1.80 | 1.77 | -0.02 | 0.01 | 0.00 | 1.18 | 1.04 | 1.06 | 0.04 | 0.01 | -0.03 | 1.397 | 0.391 | 64.28 | 5.3 |
| 16.3 | 1.81 | 1.84 | 1.77 | -0.05 | 0.01 | 0.02 | 1.19 | 1.04 | 1.10 | 0.02 | 0.02 | -0.04 | 1.402 | 0.396 | 65.47 | 5.4 |
| 16.4 | 1.81 | 1.86 | 1.76 | -0.05 | 0.01 | 0.04 | 1.22 | 1.08 | 1.09 | -0.01 | 0.03 | -0.03 | 1.404 | 0.403 | 66.91 | 5.5 |
| 16.5 | 1.76 | 1.84 | 1.77 | -0.04 | -0.01 | 0.04 | 1.25 | 1.11 | 1.10 | -0.03 | 0.03 | -0.02 | 1.401 | 0.412 | 68.85 | 5.6 |
| 16.6 | 1.72 | 1.84 | 1.75 | -0.02 | -0.01 | 0.05 | 1.23 | 1.11 | 1.12 | -0.03 | 0.02 | -0.01 | 1.393 | 0.413 | 69.55 | 5.5 |
| 16.7 | 1.73 | 1.86 | 1.73 | -0.01 | -0.01 | 0.06 | 1.20 | 1.12 | 1.09 | -0.03 | 0.02 | 0.01 | 1.392 | 0.408 | 69.11 | 5.5 |
| 16.8 | 1.72 | 1.87 | 1.76 | -0.01 | -0.02 | 0.05 | 1.21 | 1.16 | 1.07 | -0.01 | 0.02 | 0.03 | 1.397 | 0.410 | 69.83 | 5.5 |
| 16.9 | 1.72 | 1.84 | 1.77 | -0.01 | -0.02 | 0.03 | 1.21 | 1.20 | 1.09 | -0.02 | 0.00 | 0.04 | 1.397 | 0.417 | 71.49 | 5.6 |
| 17.0 | 1.71 | 1.80 | 1.77 | -0.01 | -0.02 | 0.02 | 1.20 | 1.19 | 1.08 | -0.02 | 0.01 | 0.05 | 1.391 | 0.416 | 71.76 | 5.5 |
| 17.1 | 1.72 | 1.81 | 1.81 | -0.01 | -0.02 | 0.00 | 1.18 | 1.17 | 1.08 | -0.02 | 0.00 | 0.04 | 1.396 | 0.411 | 71.18 | 5.5 |
| 17.2 | 1.75 | 1.83 | 1.83 | 0.00 | -0.03 | -0.01 | 1.19 | 1.20 | 1.11 | -0.02 | -0.01 | 0.03 | 1.406 | 0.415 | 72.28 | 5.7 |
| 17.3 | 1.77 | 1.82 | 1.84 | 0.01 | -0.02 | -0.01 | 1.23 | 1.22 | 1.14 | -0.01 | -0.02 | 0.01 | 1.412 | 0.424 | 74.36 | 5.8 |
| 17.4 | 1.76 | 1.83 | 1.85 | 0.01 | -0.01 | 0.00 | 1.27 | 1.24 | 1.15 | -0.01 | -0.02 | 0.01 | 1.414 | 0.432 | 76.13 | 6.0 |
| 17.5 | 1.75 | 1.81 | 1.88 | 0.01 | -0.01 | 0.01 | 1.28 | 1.28 | 1.19 | 0.00 | -0.03 | 0.01 | 1.417 | 0.440 | 78.08 | 6.1 |
| 17.6 | 1.76 | 1.79 | 1.90 | 0.01 | 0.01 | 0.01 | 1.30 | 1.28 | 1.24 | 0.00 | -0.03 | 0.02 | 1.419 | 0.448 | 79.84 | 6.2 |
| 17.7 | 1.75 | 1.81 | 1.90 | 0.00 | 0.02 | 0.00 | 1.33 | 1.27 | 1.30 | 0.01 | -0.02 | 0.02 | 1.424 | 0.457 | 81.97 | 6.4 |
| 17.8 | 1.75 | 1.84 | 1.86 | -0.02 | 0.01 | 0.01 | 1.34 | 1.31 | 1.37 | 0.01 | 0.00 | 0.03 | 1.428 | 0.470 | 84.71 | 6.6 |
| 17.9 | 1.76 | 1.85 | 1.83 | -0.02 | 0.00 | 0.00 | 1.41 | 1.38 | 1.39 | -0.02 | -0.01 | 0.05 | 1.432 | 0.487 | 88.27 | 6.9 |
| 18.0 | 1.71 | 1.82 | 1.82 | 0.02 | 0.01 | -0.03 | 1.47 | 1.46 | 1.43 | -0.03 | -0.02 | 0.04 | 1.430 | 0.508 | 92.73 | 7.2 |
| 18.5 | 1.40 | 1.55 | 1.48 | 0.00 | 0.03 | -0.04 | 1.57 | 1.53 | 1.57 | 0.00 | 0.06 | 0.01 | 1.347 | 0.578 | 108.42 | 7.8 |
| 19.0 | 1.31 | 1.42 | 1.35 | 0.01 | -0.04 | 0.00 | 1.42 | 1.47 | 1.53 | 0.02 | 0.00 | 0.02 | 1.297 | 0.568 | 109.32 | 7.3 |
| 19.5 | 1.34 | 1.31 | 1.27 | 0.01 | 0.00 | 0.00 | 1.38 | 1.46 | 1.43 | 0.00 | 0.00 | 0.00 | 1.273 | 0.558 | 110.36 | 7.1 |
| 20.0 | 1.24 | 1.29 | 1.19 | -0.03 | 0.01 | -0.04 | 1.46 | 1.42 | 1.39 | 0.02 | 0.01 | -0.01 | 1.250 | 0.569 | 115.33 | 7.2 |
| 20.5 | 1.14 | 1.30 | 1.22 | 0.02 | -0.02 | -0.02 | 1.48 | 1.47 | 1.38 | 0.02 | 0.05 | -0.02 | 1.247 | 0.578 | 120.08 | 7.4 |
| 21.0 | 1.07 | 1.30 | 1.19 | -0.02 | -0.03 | -0.03 | 1.43 | 1.54 | 1.41 | 0.05 | -0.03 | -0.04 | 1.238 | 0.589 | 125.46 | 7.6 |
| 21.5 | 0.99 | 1.18 | 1.19 | -0.04 | 0.01 | -0.01 | 1.44 | 1.61 | 1.48 | 0.03 | -0.04 | -0.06 | 1.224 | 0.617 | 134.55 | 8.1 |
| 22.0 | 0.96 | 0.89 | 1.08 | -0.07 | -0.01 | 0.03 | 1.37 | 1.78 | 1.61 | 0.01 | 0.02 | -0.06 | 1.191 | 0.666 | 148.59 | 9.2 |
| 22.5 | 0.87 | 0.60 | 0.83 | -0.07 | -0.03 | 0.06 | 1.44 | 1.65 | 1.69 | -0.05 | 0.03 | -0.06 | 1.126 | 0.708 | 161.49 | 10.4 |
| 23.0 | 0.70 | 0.44 | 0.56 | -0.06 | -0.03 | 0.06 | 1.53 | 1.64 | 1.75 | -0.02 | -0.04 | 0.07 | 1.073 | 0.764 | 178.21 | 12.2 |
| 23.5 | 0.56 | 0.39 | 0.39 | -0.02 | -0.03 | 0.03 | 1.39 | 1.35 | 1.39 | -0.05 | -0.02 | 0.00 | 0.974 | 0.707 | 168.34 | 11.4 |
| 24.0 | 0.49 | 0.35 | 0.38 | -0.02 | 0.01 | -0.02 | 1.47 | 1.31 | 1.34 | -0.06 | -0.12 | 0.02 | 0.958 | 0.717 | 174.32 | 11.9 |
| 24.5 | 0.30 | 0.25 | 0.24 | 0.05 | 0.03 | 0.02 | 1.31 | 1.35 | 1.30 | -0.14 | -0.03 | 0.01 | 0.898 | 0.736 | 182.72 | 13.3 |
| 25.0 | 0.17 | 0.09 | 0.17 | 0.09 | 0.02 | 0.02 | 1.19 | 1.09 | 1.10 | 0.00 | 0.03 | -0.01 | 0.799 | 0.706 | 178.85 | 14.5 |

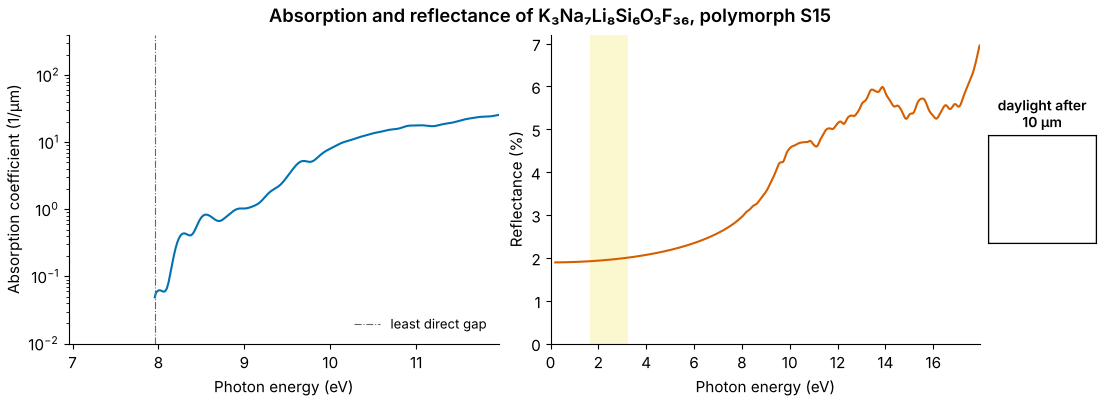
The absorption coefficient of the mean permittivity (left), and the reflectance face on as a mean over polarisations, smoothed by 0.05 eV (middle), moved up by 1.33 eV to HSE06's gap. Yellow marks the visible range. The square is the colour of daylight after 10 µm of the crystal, with no loss to reflection.

Daylight that has passed 10 µm of the crystal has the CIELAB coordinates L* 100, a* 0, b* 0, which is colourless. With no shift it has L* 100, a* 0, b* 0, which is colourless. Daylight and the eye are the CIE's standards, D65 and the observer of 1931.

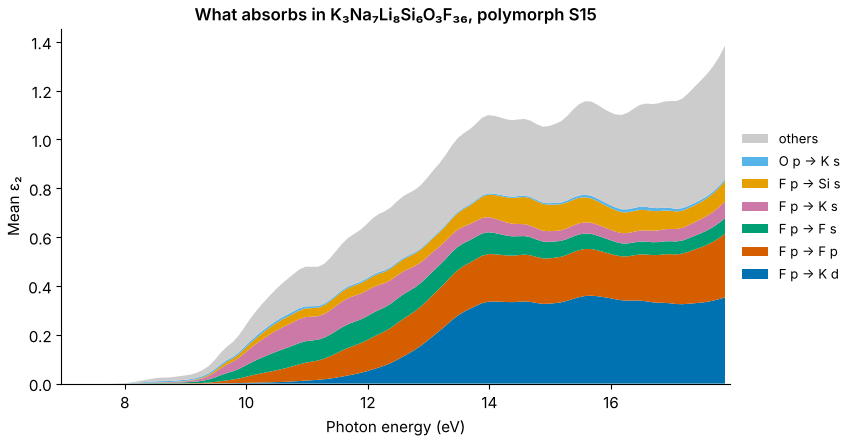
The mean ε₂, moved up by 1.33 eV to HSE06's gap, smoothed by 0.1 eV and split by the shells on which its transitions start and end. The shares are those at the coarser mesh's points, by the states' weights in the atoms' spheres.

#### Energy loss and films

A fast electron loses energy in proportion to −Im(1/ε), which peaks at a plasmon, where ε₁ passes through zero. A peak at which ε₁ stays far from zero comes from transitions between bands, and the main plasmon can lie above the range shown. Local fields, which are left out, move such peaks, and transitions above 30 eV count here only by their static part. The curve is highest near the end of its range, and isn't reliable there, since local fields can damp such a rise strongly and the calculated bands are running out.

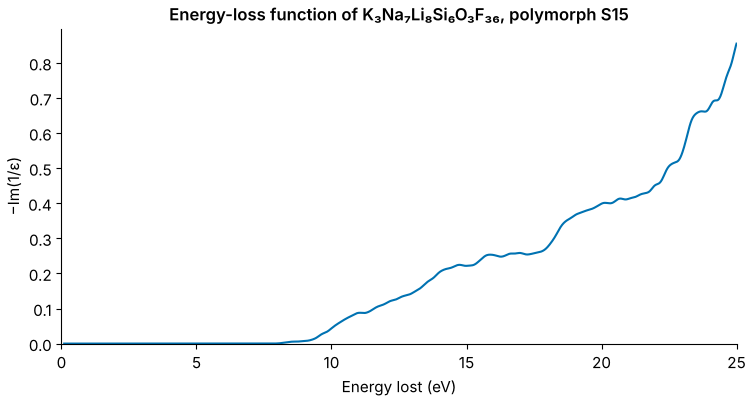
The loss function of the mean permittivity, as fast electrons would see it at small angles, moved up by 1.33 eV to HSE06's gap, smoothed by 0.1 eV.

A free-standing film of thickness d passes the share |(1 − r²) e^(iδ) / (1 − r² e^(2iδ))|² of the light, with r = (√ε − 1)/(√ε + 1) and δ = 2π √ε d/λ. The table gives it in %, for the mean permittivity.

| Wavelength (nm) | 50 nm | 200 nm | 1000 nm |
| --- | --- | --- | --- |
| 193 | 94.0 | 97.6 | 96.8 |
| 248 | 91.8 | 97.6 | 98.4 |
| 355 | 93.3 | 92.2 | 92.2 |
| 405 | 94.2 | 94.6 | 92.6 |
| 486 | 95.5 | 99.4 | 92.6 |
| 589 | 96.7 | 99.2 | 92.5 |
| 656 | 97.3 | 97.4 | 99.9 |
| 1064 | 98.9 | 92.7 | 92.7 |
| 1550 | 99.5 | 94.3 | 95.1 |
| 2500 | 99.8 | 97.1 | 99.8 |

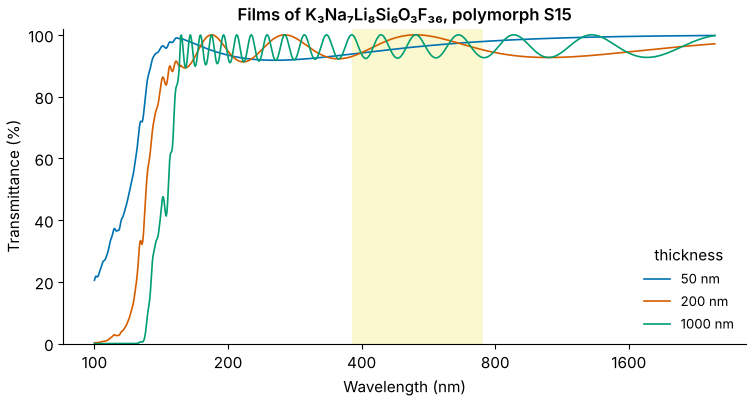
The transmittance of free-standing films of fine grains, with their interference fringes, moved up by 1.33 eV to HSE06's gap. Yellow marks the visible range.

#### Refractive index

Under the gap the principal indices are the roots of the tensor's eigenvalues, and the birefringence is the greatest less the least. The lattice's part, which lowers the index in the infrared, is left out.

| Wavelength (nm) | Least | Middle | Greatest | Mean | Birefringence |
| --- | --- | --- | --- | --- | --- |
| 193 | 1.368 | 1.370 | 1.371 | 1.370 | 0.003 |
| 248 | 1.345 | 1.347 | 1.348 | 1.347 | 0.003 |
| 355 | 1.330 | 1.332 | 1.333 | 1.332 | 0.003 |
| 405 | 1.327 | 1.329 | 1.330 | 1.329 | 0.003 |
| 486 | 1.324 | 1.326 | 1.327 | 1.326 | 0.003 |
| 589 | 1.322 | 1.324 | 1.325 | 1.324 | 0.003 |
| 656 | 1.321 | 1.323 | 1.324 | 1.323 | 0.002 |
| 1064 | 1.319 | 1.321 | 1.322 | 1.320 | 0.002 |
| 1550 | 1.319 | 1.320 | 1.321 | 1.320 | 0.002 |
| 2500 | 1.318 | 1.319 | 1.321 | 1.319 | 0.002 |
| 5000 | 1.318 | 1.319 | 1.320 | 1.319 | 0.002 |

The Abbe number is (n₅₈₉ − 1)/(n₄₈₆ − n₆₅₆) = 0.3236/0.00300 = 108. Infrared phonons and excitons, which are missing, would both lower it.

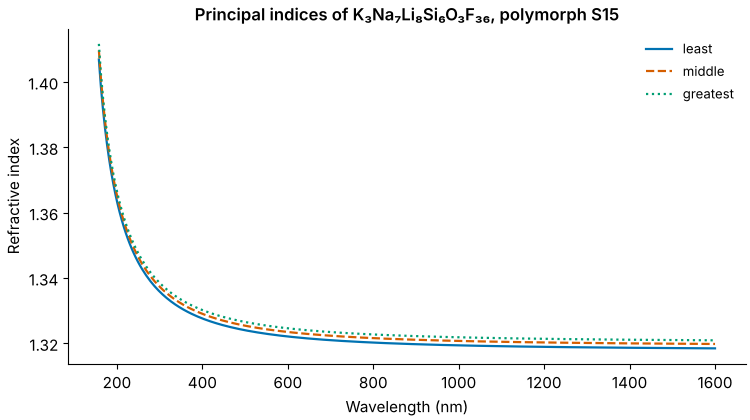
The three principal refractive indices where the crystal doesn't absorb by direct transitions, moved up by 1.33 eV to HSE06's gap. The lattice's part is left out.

Up to 5.97 eV the mean permittivity fits Sellmeier's form n² = 1.2551 + 0.4851 λ²/(λ² − 0.00811), with λ in µm, and misses by 3.4e-05 as a root mean square. From it come the group index, n − λ dn/dλ, and the dispersion of the group velocity, λ³/(2πc²) d²n/dλ². The lattice's part, which turns the dispersion negative in the infrared, is left out.

| Wavelength (nm) | Index | Group index | Dispersion (fs²/mm) |
| --- | --- | --- | --- |
| 248 | 1.347 | 1.410 | 98 |
| 355 | 1.332 | 1.359 | 55 |
| 405 | 1.329 | 1.349 | 46 |
| 486 | 1.326 | 1.339 | 36 |
| 589 | 1.324 | 1.333 | 29 |
| 656 | 1.323 | 1.330 | 26 |
| 1064 | 1.320 | 1.323 | 15 |
| 1550 | 1.320 | 1.321 | 10 |
| 2500 | 1.319 | 1.320 | 6 |

#### Excitons

The band structure's run gave the edges' curvatures along x, y and z, as inverse masses in units of the free electron's: 0.189, 0.000, 0.000 for holes and 1.554, 1.575, 1.606 for electrons. Their means are 0.063 and 1.578, so the reduced mass is μ = 1/(0.063 + 1.578) = 0.609. With the electronic permittivity ε = 1.74, the hydrogen model binds an exciton by 13.606 eV × μ/ε² = 2737 meV, at a radius of 0.529 Å × ε/μ = 1.5 Å. That radius is under 8 Å, the least at which the model is trusted here, so the number only says that the exciton is tightly bound.

#### Error bars

Each value was found again from the coarser mesh's spectrum, and with the gap raised by its own error bar. Its error bar is the root of the sum of the two changes' squares. That covers the sampling of the Brillouin zone alone. The last column has each value with r²SCAN+rVV10's own gap, and so shows how much it hangs on the functional. Neither covers excitons, local fields or the lattice's motion.

|  | Finer mesh | Coarser mesh | Gap raised by its error bar | ± | With no shift |
| --- | --- | --- | --- | --- | --- |
| Mean electronic permittivity after the shift | 1.740 | 1.740 | 1.740 | 0.000 | 1.800 |
| Least principal permittivity | 1.737 | 1.737 | 1.737 | 0.000 | 1.796 |
| Greatest principal permittivity | 1.743 | 1.743 | 1.743 | 0.000 | 1.804 |
| Mean index at 589 nm | 1.3236 | 1.3236 | 1.3235 | 0.0000 | 1.3475 |
| Birefringence at 589 nm without local fields | 0.0025 | 0.0025 | 0.0025 | 0.0000 | 0.0027 |
| Abbe number | 107.8 | 107.8 | 107.9 | 0.0 | 87.4 |
| Energy at which absorption first reaches 1 per µm (eV) | 8.907 | 8.667 | 8.910 | 0.241 | 7.816 |
| Absorption 0.5 eV above the least direct gap (1/µm) | 0.61 | 0.41 | 0.61 | 0.20 | 0.51 |
| Absorption 1 eV above the least direct gap (1/µm) | 1.03 | 1.00 | 1.03 | 0.03 | 0.87 |
| Reflectance at 589 nm (%) | 1.94 | 1.94 | 1.94 | 0.00 | 2.19 |

The error bar of HSE06's gaps is the 0.0026 eV between its two meshes, and covers the mesh alone.

#### Limits

The shift rests on HSE06. Another hybrid can give another gap, which the error bars don't cover.

The exciton's radius is too small for the hydrogen model, so its binding is only a rough size.

Local fields differ between the axes, so they can change the birefringence by far more than its error bar here. A self-consistent response to a field includes them, and this spectrum doesn't.

Gaussians at a few k-points give the absorption just above the edge as separate bumps, and what they spill under the least direct gap is cut from ε₂ but kept in ε₁. So the onset and any thin film's efficiency are rough.



Further known sources of error: the limited number of empty bands.

## Carrier masses of K3Na7Li8Si6O3F36 (S15)

The bands are VASP's, in r²SCAN, with a Hubbard U where the polymorph has one.

The values are those of state S15, which stands for the polymorph.

### The bands

The cell, in Å, is the one relaxed in r²SCAN+rVV10, with 63 atoms. Tensors below are in its Cartesian frame, directions in square brackets are the nearest short multiples of its vectors, within 8°, and k-points are fractions of its reciprocal vectors.

```
    7.4240     0.0097     0.0055
   -0.5942    10.4099     0.0103
   -1.2828    -5.1721     9.4372
```

The density was found in r²SCAN without spin–orbit coupling, in VASP, with plane waves to 500 eV on a 4×3×3 mesh. rVV10, which serves the forces, is left out.

VASP printed these iterations, with the energy, its change and the residuals:

```
       N       E                     dE             d eps       ncg     rms          rms(c)
DAV:   1    -0.468654347517E+03   -0.46865E+03   -0.10425E+01 12752   0.144E+01    0.550E+00
DAV:   2    -0.468570968045E+03    0.83379E-01   -0.94030E-01 13656   0.571E+00    0.443E+00
DAV:   3    -0.468549666108E+03    0.21302E-01   -0.23271E-01 15608   0.205E+00    0.147E+00
DAV:   4    -0.468546364167E+03    0.33019E-02   -0.32752E-02 15456   0.813E-01    0.460E-01
DAV:   5    -0.468544587009E+03    0.17772E-02   -0.38129E-03 15128   0.279E-01    0.106E-01
DAV:   6    -0.468544263038E+03    0.32397E-03   -0.96345E-04 13056   0.144E-01    0.874E-02
DAV:   7    -0.468543848790E+03    0.41425E-03   -0.15900E-04  8408   0.132E-01    0.208E-02
DAV:   8    -0.468543680944E+03    0.16785E-03   -0.68822E-04 12224   0.114E-01    0.331E-02
DAV:   9    -0.468543695787E+03   -0.14843E-04   -0.23675E-04  8128   0.670E-02    0.135E-02
DAV:  10    -0.468543707783E+03   -0.11997E-04   -0.48468E-05  6240   0.462E-02
   1 F= -.46854371E+03 E0= -.46854371E+03  d E =-.464480E-34
```

Transport needs the bands' slopes within a few kT of each edge, which a uniform mesh smooths over where a valley is narrow. So the levels were found on a 6×6×6 mesh, and its spacing was then halved, up to three times, wherever a band bends sharply near an edge. That gave 155 distinct k-points, 112 of them on the uniform mesh. 8 valence and 3 conduction bands come within 1.2 eV of the edges, and BoltzTraP2 fitted each by a Fourier series that reaches 105 Å in real space. The density, the levels and the fit took 6860 s on 16 CPUs (Intel Xeon).

These are the levels in eV that VASP returned at those k-points, beginning with the nearest to either edge. V1 is the highest valence level and C1 the lowest conduction level.

| k | V3 | V2 | V1 | C1 | C2 | C3 |
| --- | --- | --- | --- | --- | --- | --- |
| (0, 0, 0) | −0.2578 | −0.0823 | 0.0041 | 6.7570 | 8.3740 | 8.7559 |
| (0, 0, 0.083) | −0.2579 | −0.0825 | 0.0041 | 6.7758 | 8.3325 | 8.6691 |
| (0, 0.083, −0.083) | −0.2580 | −0.0823 | 0.0041 | 6.7771 | 8.3327 | 8.7222 |
| (0, 0.083, −0.167) | −0.2583 | −0.0825 | 0.0040 | 6.8150 | 8.2478 | 8.6002 |
| (0, 0, 0.167) | −0.2583 | −0.0828 | 0.0039 | 6.8316 | 8.2058 | 8.5500 |
| (0, 0.167, −0.167) | −0.2583 | −0.0823 | 0.0039 | 6.8368 | 8.2196 | 8.6096 |
| (0, 0.083, 0) | −0.2577 | −0.0824 | 0.0039 | 6.7766 | 8.3467 | 8.6583 |
| (0, 0.083, −0.25) | −0.2589 | −0.0830 | 0.0039 | 6.8888 | 8.0990 | 8.4655 |
| (0, 0.167, −0.25) | −0.2589 | −0.0826 | 0.0039 | 6.8927 | 8.1200 | 8.4497 |
| (0, 0.167, −0.333) | −0.2595 | −0.0830 | 0.0038 | 6.9829 | 7.9841 | 8.2893 |
| (0, 0.083, 0.083) | −0.2579 | −0.0826 | 0.0038 | 6.8133 | 8.2848 | 8.5078 |
| (0, 0.167, −0.083) | −0.2579 | −0.0823 | 0.0038 | 6.8172 | 8.2711 | 8.6096 |
| (0, 0, 0.25) | −0.2589 | −0.0833 | 0.0037 | 6.9223 | 8.0173 | 8.4687 |
| (0, 0.25, −0.25) | −0.2589 | −0.0822 | 0.0037 | 6.9340 | 8.0497 | 8.4855 |
| (0, 0.167, 0) | −0.2577 | −0.0824 | 0.0036 | 6.8345 | 8.2549 | 8.5052 |
| (0, 0.083, 0.167) | −0.2583 | −0.0830 | 0.0036 | 6.8859 | 8.1352 | 8.3924 |
| (0, 0.25, −0.167) | −0.2583 | −0.0822 | 0.0036 | 6.8963 | 8.1329 | 8.4793 |
| (0, 0.333, −0.333) | −0.2594 | −0.0822 | 0.0035 | 7.0652 | 7.8456 | 8.4003 |
| (0, 0, 0.333) | −0.2595 | −0.0838 | 0.0034 | 7.0444 | 7.8081 | 8.4164 |
| (0, 0.5, 0.5) | −0.2600 | −0.0822 | 0.0034 | 7.3630 | 7.4780 | 8.3373 |
| (0, 0.167, 0.083) | −0.2578 | −0.0827 | 0.0034 | 6.8879 | 8.1888 | 8.3354 |
| (0, 0.25, −0.083) | −0.2578 | −0.0822 | 0.0034 | 6.8943 | 8.1471 | 8.4498 |
| (0, 0.333, 0.5) | −0.2600 | −0.0827 | 0.0033 | 7.2650 | 7.6651 | 8.0671 |
| (0, 0.333, −0.167) | −0.2582 | −0.0821 | 0.0033 | 6.9907 | 8.0149 | 8.2902 |
| (0, 0, 0.5) | −0.2601 | −0.0842 | 0.0032 | 7.3019 | 7.4743 | 8.3758 |
| (0, 0.167, 0.167) | −0.2583 | −0.0832 | 0.0032 | 6.9754 | 8.0621 | 8.1880 |
| (0, 0.167, 0.5) | −0.2601 | −0.0838 | 0.0032 | 7.2467 | 7.6334 | 8.1149 |
| (0, 0.5, 0.333) | −0.2594 | −0.0823 | 0.0032 | 7.2747 | 7.6612 | 8.0762 |
| (0, 0.25, 0) | −0.2576 | −0.0824 | 0.0032 | 6.9280 | 8.0856 | 8.4030 |
| (0, 0.167, 0.333) | −0.2595 | −0.0838 | 0.0030 | 7.2336 | 7.6628 | 8.0903 |
| (0, 0.333, 0) | −0.2575 | −0.0825 | 0.0028 | 7.0520 | 7.8796 | 8.3461 |
| (0, 0.333, 0.333) | −0.2594 | −0.0832 | 0.0028 | 7.4402 | 7.6204 | 7.8014 |
| (0, 0.5, 0.167) | −0.2581 | −0.0825 | 0.0026 | 7.2533 | 7.6981 | 8.0613 |
| (0, 0.333, 0.167) | −0.2581 | −0.0830 | 0.0025 | 7.2324 | 7.7401 | 8.0173 |
| (0, 0.5, 0) | −0.2574 | −0.0826 | 0.0023 | 7.2834 | 7.5727 | 8.3049 |
| (0.083, 0, 0) | −0.2581 | −0.0823 | 0.0005 | 6.7874 | 8.3844 | 8.7557 |
| (0.083, 0, −0.083) | −0.2584 | −0.0824 | 0.0005 | 6.7986 | 8.3570 | 8.7126 |
| (0.083, 0.083, −0.167) | −0.2588 | −0.0825 | 0.0005 | 6.8361 | 8.2760 | 8.6400 |
| (0.083, 0.083, −0.083) | −0.2583 | −0.0823 | 0.0005 | 6.8060 | 8.3464 | 8.7287 |
| (0.083, 0, 0.083) | −0.2581 | −0.0825 | 0.0004 | 6.8134 | 8.3303 | 8.6451 |
| (0.083, 0, −0.167) | −0.2588 | −0.0828 | 0.0004 | 6.8467 | 8.2477 | 8.5927 |
| (0.083, 0.083, 0) | −0.2580 | −0.0824 | 0.0004 | 6.8128 | 8.3484 | 8.6310 |
| (0.083, 0.167, −0.167) | −0.2586 | −0.0823 | 0.0004 | 6.8638 | 8.2367 | 8.6297 |
| (0.083, −0.083, 0.083) | −0.2583 | −0.0823 | 0.0004 | 6.8087 | 8.3413 | 8.7217 |
| (0.083, −0.083, 0.167) | −0.2586 | −0.0825 | 0.0004 | 6.8535 | 8.2441 | 8.5909 |
| (0.083, 0.083, −0.25) | −0.2594 | −0.0829 | 0.0003 | 6.9023 | 8.1435 | 8.4968 |
| (0.083, 0.167, −0.25) | −0.2594 | −0.0826 | 0.0003 | 6.9120 | 8.1468 | 8.4961 |
| (0.083, −0.167, 0.167) | −0.2587 | −0.0823 | 0.0003 | 6.8693 | 8.2298 | 8.6045 |
| (0.083, −0.083, 0) | −0.2582 | −0.0824 | 0.0003 | 6.8008 | 8.3673 | 8.7034 |
| (0.083, 0, 0.167) | −0.2586 | −0.0828 | 0.0002 | 6.8758 | 8.1917 | 8.5342 |
| (0.083, 0.083, 0.083) | −0.2581 | −0.0826 | 0.0002 | 6.8564 | 8.2765 | 8.4792 |
| (0.083, 0.167, −0.083) | −0.2581 | −0.0823 | 0.0002 | 6.8516 | 8.2751 | 8.5958 |
| (0.083, 0.25, −0.25) | −0.2592 | −0.0823 | 0.0002 | 6.9589 | 8.0713 | 8.5058 |
| (0.083, −0.167, 0.083) | −0.2584 | −0.0822 | 0.0002 | 6.8425 | 8.2918 | 8.6449 |
| (0.083, −0.083, −0.083) | −0.2584 | −0.0826 | 0.0002 | 6.8298 | 8.3183 | 8.5649 |
| (0.083, 0, −0.25) | −0.2595 | −0.0832 | 0.0001 | 6.9300 | 8.0719 | 8.5022 |
| (0.083, 0.167, 0) | −0.2579 | −0.0824 | 0.0001 | 6.8759 | 8.2469 | 8.4844 |
| (0.083, −0.25, 0.167) | −0.2587 | −0.0821 | 0.0000 | 6.9224 | 8.1507 | 8.5164 |
| (0.083, −0.167, 0) | −0.2583 | −0.0824 | 0.0000 | 6.8523 | 8.2889 | 8.5529 |
| (0.083, −0.083, −0.167) | −0.2588 | −0.0830 | 0.0000 | 6.8950 | 8.1840 | 8.4439 |
| (0.083, 0.25, −0.083) | −0.2580 | −0.0824 | −0.0002 | 6.9337 | 8.1399 | 8.4521 |
| (0.083, −0.167, −0.083) | −0.2584 | −0.0827 | −0.0002 | 6.8983 | 8.2304 | 8.3930 |
| (0.083, −0.25, 0) | −0.2582 | −0.0824 | −0.0005 | 6.9398 | 8.1339 | 8.4389 |
| (0.167, 0, 0) | −0.2590 | −0.0824 | −0.0093 | 6.8767 | 8.4132 | 8.7505 |
| (0.167, 0, −0.167) | −0.2598 | −0.0827 | −0.0095 | 6.9202 | 8.3104 | 8.6592 |
| (0.167, 0.167, −0.167) | −0.2596 | −0.0825 | −0.0095 | 6.9484 | 8.2778 | 8.6531 |
| (0.167, 0, 0.167) | −0.2594 | −0.0829 | −0.0096 | 6.9765 | 8.2082 | 8.5393 |
| (0.167, 0.167, −0.333) | −0.2611 | −0.0829 | −0.0096 | 7.0627 | 8.0897 | 8.4053 |
| (0.167, −0.167, 0.167) | −0.2596 | −0.0823 | −0.0096 | 6.9592 | 8.2661 | 8.6239 |
| (0.167, 0.167, 0) | −0.2587 | −0.0826 | −0.0097 | 6.9741 | 8.2644 | 8.4914 |
| (0.167, 0, −0.333) | −0.2611 | −0.0835 | −0.0098 | 7.1011 | 7.9635 | 8.4950 |
| (0.167, 0.333, 0.5) | −0.2616 | −0.0825 | −0.0098 | 7.3354 | 7.7510 | 8.2210 |
| (0.167, 0.333, −0.333) | −0.2607 | −0.0824 | −0.0098 | 7.1650 | 7.9347 | 8.4446 |
| (0.167, −0.333, 0.333) | −0.2607 | −0.0823 | −0.0098 | 7.1842 | 7.9141 | 8.4183 |
| (0.167, −0.167, 0) | −0.2593 | −0.0823 | −0.0098 | 6.9285 | 8.3447 | 8.6216 |
| (0.167, −0.167, 0.333) | −0.2605 | −0.0831 | −0.0098 | 7.1261 | 8.0012 | 8.3395 |
| (0.167, 0, 0.333) | −0.2605 | −0.0836 | −0.0099 | 7.2038 | 7.8146 | 8.4425 |
| (0.167, 0.5, 0.5) | −0.2612 | −0.0823 | −0.0099 | 7.4636 | 7.5710 | 8.3672 |
| (0.167, 0, 0.5) | −0.2614 | −0.0838 | −0.0100 | 7.3715 | 7.5986 | 8.4289 |
| (0.167, 0.167, 0.167) | −0.2594 | −0.0830 | −0.0100 | 7.1346 | 8.0658 | 8.1913 |
| (0.167, 0.167, 0.5) | −0.2617 | −0.0833 | −0.0100 | 7.2987 | 7.7871 | 8.1782 |
| (0.167, 0.333, −0.167) | −0.2592 | −0.0826 | −0.0100 | 7.1189 | 8.0499 | 8.3402 |
| (0.167, 0.5, 0.333) | −0.2609 | −0.0821 | −0.0100 | 7.3667 | 7.7227 | 8.2270 |
| (0.167, −0.333, 0.167) | −0.2598 | −0.0820 | −0.0100 | 7.0858 | 8.0981 | 8.3985 |
| (0.167, −0.167, 0.5) | −0.2610 | −0.0837 | −0.0100 | 7.3901 | 7.6581 | 8.2123 |
| (0.167, 0.167, 0.333) | −0.2608 | −0.0833 | −0.0101 | 7.3925 | 7.6926 | 8.1214 |
| (0.167, −0.333, 0.5) | −0.2609 | −0.0831 | −0.0101 | 7.3986 | 7.7454 | 8.0759 |
| (0.167, 0.333, 0.333) | −0.2610 | −0.0827 | −0.0102 | 7.5409 | 7.6737 | 7.9178 |
| (0.167, 0.5, −0.333) | −0.2603 | −0.0828 | −0.0102 | 7.3870 | 7.7666 | 8.0840 |
| (0.167, −0.167, −0.167) | −0.2599 | −0.0830 | −0.0102 | 7.0383 | 8.1911 | 8.3322 |
| (0.167, −0.167, −0.333) | −0.2607 | −0.0837 | −0.0103 | 7.2700 | 7.8172 | 8.2114 |
| (0.167, −0.333, 0) | −0.2592 | −0.0824 | −0.0104 | 7.1196 | 8.0227 | 8.4241 |
| (0.167, 0.333, 0) | −0.2587 | −0.0827 | −0.0105 | 7.2016 | 7.8932 | 8.3716 |
| (0.167, 0.5, 0.167) | −0.2597 | −0.0822 | −0.0105 | 7.3274 | 7.8343 | 8.1121 |
| (0.167, −0.333, −0.333) | −0.2603 | −0.0834 | −0.0105 | 7.4979 | 7.7496 | 7.8902 |
| (0.167, 0.333, 0.167) | −0.2596 | −0.0827 | −0.0106 | 7.3869 | 7.7811 | 8.0391 |
| (0.167, 0.5, −0.167) | −0.2591 | −0.0829 | −0.0107 | 7.3776 | 7.7301 | 8.1758 |
| (0.167, −0.333, −0.167) | −0.2594 | −0.0831 | −0.0107 | 7.2761 | 7.8747 | 8.1535 |
| (0.167, 0.5, 0) | −0.2589 | −0.0826 | −0.0108 | 7.3711 | 7.6771 | 8.3563 |
| (0.333, 0, 0) | −0.2610 | −0.0828 | −0.0352 | 7.2047 | 8.3701 | 8.5652 |
| (0.333, 0.167, −0.167) | −0.2615 | −0.0829 | −0.0352 | 7.2648 | 8.3491 | 8.5449 |
| (0.333, 0, 0.167) | −0.2613 | −0.0830 | −0.0353 | 7.3158 | 8.3085 | 8.3778 |
| (0.333, 0, −0.167) | −0.2619 | −0.0829 | −0.0353 | 7.2197 | 8.4100 | 8.5816 |
| (0.333, 0.167, −0.333) | −0.2629 | −0.0830 | −0.0353 | 7.3449 | 8.2531 | 8.6081 |
| (0.333, 0.167, 0) | −0.2608 | −0.0830 | −0.0354 | 7.3099 | 8.2851 | 8.5174 |
| (0.333, −0.167, 0.167) | −0.2615 | −0.0826 | −0.0354 | 7.2834 | 8.3788 | 8.4627 |
| (0.333, 0.333, 0.5) | −0.2632 | −0.0826 | −0.0355 | 7.5912 | 7.9690 | 8.4644 |
| (0.333, 0.333, −0.333) | −0.2624 | −0.0829 | −0.0355 | 7.4566 | 8.1368 | 8.5053 |
| (0.333, 0, 0.333) | −0.2625 | −0.0833 | −0.0356 | 7.5302 | 7.9842 | 8.4105 |
| (0.333, 0, 0.5) | −0.2633 | −0.0833 | −0.0356 | 7.5938 | 7.8896 | 8.5211 |
| (0.333, 0, −0.333) | −0.2631 | −0.0832 | −0.0356 | 7.3602 | 8.1961 | 8.6357 |
| (0.333, 0.167, 0.167) | −0.2615 | −0.0830 | −0.0356 | 7.4693 | 8.1887 | 8.2928 |
| (0.333, 0.167, 0.5) | −0.2635 | −0.0830 | −0.0356 | 7.5385 | 8.0321 | 8.3958 |
| (0.333, −0.167, 0) | −0.2614 | −0.0826 | −0.0356 | 7.2321 | 8.4427 | 8.5704 |
| (0.333, −0.167, 0.333) | −0.2623 | −0.0831 | −0.0356 | 7.4520 | 8.1440 | 8.4547 |
| (0.333, 0.167, 0.333) | −0.2629 | −0.0831 | −0.0357 | 7.6857 | 7.8994 | 8.2795 |
| (0.333, 0.333, 0.333) | −0.2630 | −0.0826 | −0.0357 | 7.7809 | 7.8754 | 8.2021 |
| (0.333, 0.333, −0.167) | −0.2612 | −0.0831 | −0.0357 | 7.4351 | 8.1773 | 8.4812 |
| (0.333, 0.5, 0.5) | −0.2629 | −0.0828 | −0.0357 | 7.7359 | 7.8184 | 8.4709 |
| (0.333, −0.333, 0.167) | −0.2619 | −0.0824 | −0.0357 | 7.3788 | 8.2775 | 8.5580 |
| (0.333, −0.333, 0.333) | −0.2625 | −0.0827 | −0.0357 | 7.4891 | 8.1136 | 8.5305 |
| (0.333, 0.5, 0.333) | −0.2629 | −0.0825 | −0.0358 | 7.6354 | 7.9365 | 8.4559 |
| (0.333, −0.167, 0.5) | −0.2629 | −0.0834 | −0.0358 | 7.6694 | 7.8708 | 8.4322 |
| (0.333, −0.167, −0.167) | −0.2620 | −0.0830 | −0.0358 | 7.3072 | 8.3735 | 8.5516 |
| (0.333, 0.333, 0) | −0.2609 | −0.0830 | −0.0359 | 7.5235 | 8.0505 | 8.4902 |
| (0.333, 0.333, 0.167) | −0.2619 | −0.0827 | −0.0359 | 7.6819 | 7.9847 | 8.2185 |
| (0.333, 0.5, 0.167) | −0.2620 | −0.0824 | −0.0359 | 7.5792 | 8.0813 | 8.3196 |
| (0.333, 0.5, −0.333) | −0.2621 | −0.0831 | −0.0359 | 7.6678 | 7.9942 | 8.2538 |
| (0.333, −0.333, 0) | −0.2615 | −0.0826 | −0.0359 | 7.3860 | 8.2667 | 8.5657 |
| (0.333, −0.333, 0.5) | −0.2628 | −0.0832 | −0.0359 | 7.6925 | 7.9590 | 8.2592 |
| (0.333, −0.167, −0.333) | −0.2628 | −0.0833 | −0.0359 | 7.4962 | 8.0868 | 8.4441 |
| (0.333, −0.333, −0.333) | −0.2623 | −0.0834 | −0.0360 | 7.7029 | 8.0176 | 8.1494 |
| (0.333, −0.333, −0.167) | −0.2617 | −0.0831 | −0.0360 | 7.5068 | 8.1430 | 8.3774 |
| (0.333, 0.5, 0) | −0.2613 | −0.0828 | −0.0361 | 7.6115 | 7.9559 | 8.4918 |
| (0.333, 0.5, −0.167) | −0.2613 | −0.0832 | −0.0361 | 7.6530 | 7.9387 | 8.3886 |
| (0.5, 0, 0) | −0.2618 | −0.0832 | −0.0475 | 7.5357 | 7.9824 | 8.6060 |
| (0.5, 0.167, −0.167) | −0.2622 | −0.0832 | −0.0476 | 7.5931 | 8.0473 | 8.5132 |
| (0.5, 0, 0.167) | −0.2624 | −0.0832 | −0.0477 | 7.5773 | 8.0502 | 8.4901 |
| (0.5, 0.167, 0) | −0.2618 | −0.0831 | −0.0477 | 7.5830 | 8.0508 | 8.5610 |
| (0.5, 0.167, −0.333) | −0.2631 | −0.0831 | −0.0477 | 7.6842 | 8.1610 | 8.3429 |
| (0.5, 0, 0.333) | −0.2634 | −0.0832 | −0.0478 | 7.7019 | 8.1585 | 8.3192 |
| (0.5, 0, 0.5) | −0.2640 | −0.0832 | −0.0478 | 7.8510 | 7.9923 | 8.5005 |
| (0.5, 0.167, 0.167) | −0.2625 | −0.0831 | −0.0479 | 7.6561 | 8.1746 | 8.4269 |
| (0.5, 0.167, 0.333) | −0.2635 | −0.0831 | −0.0479 | 7.8058 | 8.1215 | 8.4543 |
| (0.5, 0.167, 0.5) | −0.2639 | −0.0832 | −0.0479 | 7.8440 | 8.0652 | 8.4447 |
| (0.5, 0.333, 0.5) | −0.2635 | −0.0831 | −0.0479 | 7.8888 | 8.1236 | 8.4097 |
| (0.5, 0.333, −0.333) | −0.2630 | −0.0831 | −0.0479 | 7.7578 | 8.2191 | 8.3090 |
| (0.5, 0.333, −0.167) | −0.2622 | −0.0831 | −0.0480 | 7.6970 | 8.1743 | 8.4197 |
| (0.5, 0.5, 0.5) | −0.2633 | −0.0831 | −0.0480 | 7.9776 | 8.0391 | 8.4503 |
| (0.5, 0.333, 0) | −0.2622 | −0.0830 | −0.0481 | 7.7124 | 8.2375 | 8.3819 |
| (0.5, 0.333, 0.167) | −0.2626 | −0.0830 | −0.0481 | 7.8013 | 8.2822 | 8.3795 |
| (0.5, 0.333, 0.333) | −0.2633 | −0.0830 | −0.0481 | 7.9342 | 8.1200 | 8.3890 |
| (0.5, 0.5, 0.333) | −0.2630 | −0.0830 | −0.0481 | 7.8929 | 8.1712 | 8.3913 |
| (0.5, 0.5, 0) | −0.2623 | −0.0830 | −0.0482 | 7.8236 | 8.2088 | 8.4493 |
| (0.5, 0.5, 0.167) | −0.2626 | −0.0830 | −0.0482 | 7.8378 | 8.2462 | 8.4020 |

BoltzTraP2 returned 0.0041 eV for the valence band's top and 6.7570 eV for the conduction band's bottom. Their difference is a gap of 6.753 eV, against 6.630 eV in the run that relaxed the cell, which had rVV10 and other settings. A semilocal gap is too narrow, and a hybrid functional widens it by mixing in exact exchange. In separate runs in our DFT code, the dielectric-dependent hybrid of r²SCAN made this state's gap 5.241 eV wider than r²SCAN did, so for transport the two sides were moved that much further apart. That matters only for carriers that heat excites across it, and leaves the masses as they are.

A series can swing between its points, so 28 further k-points beside the edges were calculated and kept out of the fit:

| k | V1 calculated | V1 fitted | C1 calculated | C1 fitted |
| --- | --- | --- | --- | --- |
| (0.005, −0.012, −0.007) | 0.0041 | 0.0041 | 6.7578 | 6.7578 |
| (−0.026, −0.009, 0.019) | 0.0037 | 0.0037 | 6.7604 | 6.7603 |
| (−0.016, 0.032, −0.047) | 0.0040 | 0.0040 | 6.7635 | 6.7634 |
| (−0.068, 0.059, 0.038) | 0.0015 | 0.0015 | 6.7904 | 6.7903 |
| (0.005, −0.012, 0.159) | 0.0039 | 0.0039 | 6.8218 | 6.8216 |
| (−0.026, −0.009, 0.185) | 0.0035 | 0.0035 | 6.8433 | 6.8433 |
| (−0.016, 0.032, 0.12) | 0.0038 | 0.0038 | 6.8069 | 6.8067 |
| (−0.068, 0.059, 0.205) | 0.0012 | 0.0012 | 6.9101 | 6.9099 |
| (0.005, −0.012, 0.326) | 0.0034 | 0.0034 | 7.0256 | 7.0240 |
| (−0.026, −0.009, 0.352) | 0.0030 | 0.0030 | 7.0629 | 7.0676 |
| (−0.016, 0.032, 0.286) | 0.0033 | 0.0033 | 6.9926 | 6.9906 |
| (−0.068, 0.059, 0.371) | 0.0008 | 0.0008 | 7.1575 | 7.1739 |
| (0.005, 0.155, −0.007) | 0.0037 | 0.0037 | 6.8220 | 6.8219 |
| (−0.026, 0.158, 0.019) | 0.0032 | 0.0032 | 6.8342 | 6.8340 |
| (−0.016, 0.199, −0.047) | 0.0034 | 0.0034 | 6.8475 | 6.8475 |
| (−0.068, 0.226, 0.038) | 0.0007 | 0.0007 | 6.9259 | 6.9257 |
| (0.005, 0.155, −0.341) | 0.0037 | 0.0038 | 6.9911 | 6.9914 |
| (−0.026, 0.158, −0.315) | 0.0034 | 0.0035 | 6.9667 | 6.9663 |
| (−0.016, 0.199, −0.38) | 0.0035 | 0.0035 | 7.0534 | 7.0549 |
| (−0.068, 0.226, −0.295) | 0.0013 | 0.0013 | 6.9832 | 6.9794 |
| (0.005, 0.155, −0.174) | 0.0039 | 0.0039 | 6.8349 | 6.8348 |
| (−0.026, 0.158, −0.148) | 0.0035 | 0.0035 | 6.8282 | 6.8279 |
| (−0.016, 0.199, −0.214) | 0.0037 | 0.0037 | 6.8805 | 6.8811 |
| (−0.068, 0.226, −0.129) | 0.0012 | 0.0012 | 6.8832 | 6.8834 |
| (0.171, −0.012, −0.007) | −0.0101 | −0.0100 | 6.8813 | 6.8808 |
| (0.14, −0.009, 0.019) | −0.0057 | −0.0057 | 6.8450 | 6.8460 |
| (0.15, 0.032, −0.047) | −0.0070 | −0.0070 | 6.8564 | 6.8572 |
| (0.099, 0.059, 0.038) | −0.0011 | −0.0010 | 6.8275 | 6.8280 |

Over all the bands, weighted by how near each level is to its edge, the root mean square miss is 0.4 meV. The series doesn't overshoot the calculated edges.

### Valleys and band edges

A valley is a minimum of a band's distance from the gap. Minima with a barrier of under 15 meV between them count as one valley, which is placed at a point of symmetry if it holds one, and its depth is that of its lowest point. These lie within 0.3 eV of their edge. Copies are those that symmetry makes, less any that are joined in that way, and more copies or bands hold more carriers at the same energy.

| Carriers | k | Depth (eV) | Copies | Bands |
| --- | --- | --- | --- | --- |
| holes | (0, 0, 0) | 0.000 | 1 | 1 |
| holes | (0, 0.5, 0.5) | 0.086 | 1 | 1 |
| holes | (0, 0.5, 0) | 0.262 | 1 | 1 |
| electrons | (0, 0, 0) | 0.000 | 1 | 1 |

The highest valence band is 0.05 eV wide among the calculated points, and the lowest conduction band 1.22 eV.

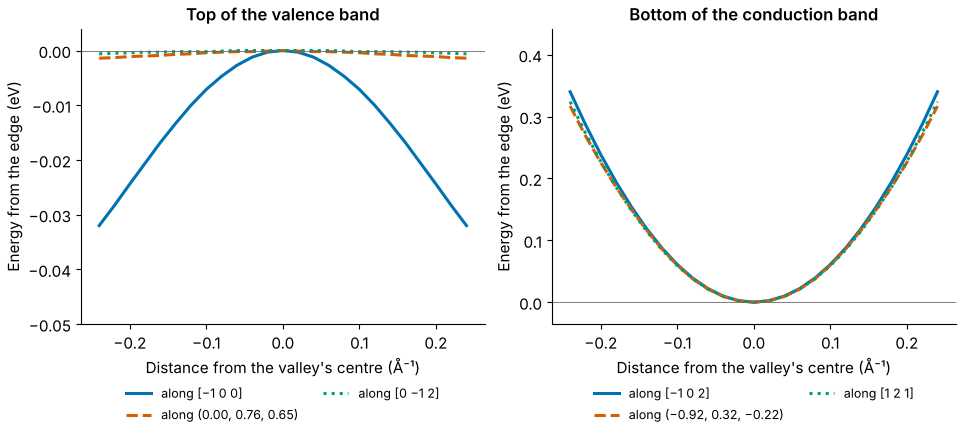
The interpolated bands of K3Na7Li8Si6O3F36 (S15) near each edge, in r²SCAN, along the three principal axes of that side's conductivity. Thick lines are the band at the edge, and thin ones any of the next three that come into view. The two panels have their own scales.

The band at the holes' edge, in eV from that edge, through k = (0, 0, 0):

| Distance (Å⁻¹) | Along [−1 0 0] | Along (0.00, 0.76, 0.65) | Along [0 −1 2] |
| --- | --- | --- | --- |
| −0.24 | −0.0320 | −0.0014 | −0.0006 |
| −0.22 | −0.0283 | −0.0013 | −0.0005 |
| −0.20 | −0.0244 | −0.0011 | −0.0004 |
| −0.18 | −0.0206 | −0.0010 | −0.0003 |
| −0.16 | −0.0168 | −0.0009 | −0.0003 |
| −0.14 | −0.0133 | −0.0007 | −0.0002 |
| −0.12 | −0.0100 | −0.0006 | −0.0002 |
| −0.10 | −0.0071 | −0.0004 | −0.0002 |
| −0.08 | −0.0047 | −0.0003 | −0.0001 |
| −0.06 | −0.0027 | −0.0002 | 0.0000 |
| −0.04 | −0.0012 | −0.0002 | 0.0000 |
| −0.02 | −0.0003 | −0.0001 | 0.0000 |
| 0.00 | 0.0000 | 0.0000 | 0.0000 |
| 0.02 | −0.0003 | −0.0001 | 0.0000 |
| 0.04 | −0.0012 | −0.0002 | 0.0000 |
| 0.06 | −0.0027 | −0.0002 | 0.0000 |
| 0.08 | −0.0047 | −0.0003 | −0.0001 |
| 0.10 | −0.0071 | −0.0004 | −0.0002 |
| 0.12 | −0.0100 | −0.0006 | −0.0002 |
| 0.14 | −0.0133 | −0.0007 | −0.0002 |
| 0.16 | −0.0168 | −0.0009 | −0.0003 |
| 0.18 | −0.0206 | −0.0010 | −0.0003 |
| 0.20 | −0.0244 | −0.0011 | −0.0004 |
| 0.22 | −0.0283 | −0.0013 | −0.0005 |
| 0.24 | −0.0320 | −0.0014 | −0.0006 |

Its rise is its mean move away from the gap at ±0.04 Å⁻¹, and a parabola has m/mₑ = 3.81 eV Å² × k² over that rise. These masses are the fitted series' at this one point, and the next section's average over all the warm carriers.

| Along | Rise (meV) | Mass (mₑ) |
| --- | --- | --- |
| [−1 0 0] | 1.20 | 5.1 |
| (0.00, 0.76, 0.65) | 0.20 | flat |
| [0 −1 2] | 0.00 | flat |

The band at the electrons' edge, in eV from that edge, through k = (0, 0, 0):

| Distance (Å⁻¹) | Along [−1 0 2] | Along (−0.92, 0.32, −0.22) | Along [1 2 1] |
| --- | --- | --- | --- |
| −0.24 | 0.3401 | 0.3170 | 0.3242 |
| −0.22 | 0.2873 | 0.2691 | 0.2735 |
| −0.20 | 0.2387 | 0.2258 | 0.2275 |
| −0.18 | 0.1943 | 0.1863 | 0.1861 |
| −0.16 | 0.1543 | 0.1498 | 0.1487 |
| −0.14 | 0.1187 | 0.1163 | 0.1147 |
| −0.12 | 0.0875 | 0.0860 | 0.0847 |
| −0.10 | 0.0609 | 0.0597 | 0.0590 |
| −0.08 | 0.0391 | 0.0379 | 0.0379 |
| −0.06 | 0.0221 | 0.0212 | 0.0214 |
| −0.04 | 0.0099 | 0.0093 | 0.0096 |
| −0.02 | 0.0025 | 0.0023 | 0.0024 |
| 0.00 | 0.0000 | 0.0000 | 0.0000 |
| 0.02 | 0.0025 | 0.0023 | 0.0024 |
| 0.04 | 0.0099 | 0.0093 | 0.0096 |
| 0.06 | 0.0221 | 0.0212 | 0.0214 |
| 0.08 | 0.0391 | 0.0379 | 0.0379 |
| 0.10 | 0.0609 | 0.0597 | 0.0590 |
| 0.12 | 0.0875 | 0.0860 | 0.0847 |
| 0.14 | 0.1187 | 0.1163 | 0.1147 |
| 0.16 | 0.1543 | 0.1498 | 0.1487 |
| 0.18 | 0.1943 | 0.1863 | 0.1861 |
| 0.20 | 0.2387 | 0.2258 | 0.2275 |
| 0.22 | 0.2873 | 0.2691 | 0.2735 |
| 0.24 | 0.3401 | 0.3170 | 0.3242 |

Its rises and masses are found in the same way.

| Along | Rise (meV) | Mass (mₑ) |
| --- | --- | --- |
| [−1 0 2] | 9.90 | 0.62 |
| (−0.92, 0.32, −0.22) | 9.30 | 0.66 |
| [1 2 1] | 9.60 | 0.63 |

### Effective masses

The mass that counts for conduction averages over every valley and band that the carriers occupy. With one time τ between collisions, σ = ne²τ/m, so the calculated σ/τ and n give the tensor 1/m without any knowledge of τ.

For holes at 300 K, BoltzTraP2 returned these densities and conductivities, with σ/τ in 10¹⁶ S/(m s):

| Fermi level into the band (eV) | Holes per cm³ | xx | xy | xz | yy | yz | zz |
| --- | --- | --- | --- | --- | --- | --- | --- |
| −0.300 | 1.20×10¹⁶ | 0.0026 | 0.0000 | 0.0000 | 0.0000 | 0.0000 | 0.0000 |
| −0.280 | 2.61×10¹⁶ | 0.0057 | 0.0000 | 0.0000 | 0.0000 | 0.0000 | 0.0000 |
| −0.260 | 5.66×10¹⁶ | 0.0124 | 0.0000 | 0.0000 | 0.0000 | 0.0000 | 0.0000 |
| −0.240 | 1.23×10¹⁷ | 0.0268 | 0.0000 | 0.0000 | 0.0000 | 0.0000 | 0.0000 |
| −0.220 | 2.66×10¹⁷ | 0.0581 | 0.0001 | 0.0000 | 0.0000 | 0.0000 | 0.0000 |
| −0.200 | 5.76×10¹⁷ | 0.1260 | 0.0002 | 0.0001 | 0.0001 | 0.0000 | 0.0001 |
| −0.180 | 1.25×10¹⁸ | 0.2730 | 0.0003 | 0.0002 | 0.0002 | 0.0001 | 0.0001 |
| −0.160 | 2.70×10¹⁸ | 0.5910 | 0.0007 | 0.0004 | 0.0004 | 0.0002 | 0.0003 |
| −0.140 | 5.85×10¹⁸ | 1.2781 | 0.0015 | 0.0009 | 0.0008 | 0.0003 | 0.0007 |
| −0.120 | 1.27×10¹⁹ | 2.7560 | 0.0033 | 0.0019 | 0.0017 | 0.0007 | 0.0015 |
| −0.100 | 2.72×10¹⁹ | 5.9073 | 0.0072 | 0.0041 | 0.0035 | 0.0015 | 0.0031 |
| −0.080 | 5.82×10¹⁹ | 12.5011 | 0.0152 | 0.0087 | 0.0074 | 0.0032 | 0.0065 |

Between those rows, the 1.0×10¹⁷ holes per cm³ of a net doping of 10¹⁷ have this σ/τ, in the same unit:

```
    0.021870     0.000026     0.000015
    0.000026     0.000013     0.000006
    0.000015     0.000006     0.000012
```

Dividing by ne²/mₑ = 0.2818, also in that unit, gives 1/m in 1/mₑ:

```
    0.07761     0.00009     0.00005
    0.00009     0.00005     0.00002
    0.00005     0.00002     0.00004
```

Its principal masses are 13 along [1 0 0], over 30 along (0.00, 0.76, 0.65) and over 30 along [0 −1 2]. The conductivity mass of grains side by side is their harmonic mean, 38.6 mₑ, which says only that the band is flat and its carriers are localised. The Fermi level lies 0.245 eV from the edge, inside the gap, where one parabolic band of free electrons would hold 1.90×10¹⁵ per cm³. The density-of-states mass is therefore (1.00×10¹⁷/1.90×10¹⁵)^(2/3) = 14.0 mₑ.

With four different tenths of the k-points left out of the fit, though never the two at the edges, the conductivity mass is 38.61, 38.62, 38.62 and 38.61. Its largest change, 0.0093 mₑ, is taken as the error from the sampling.

For electrons at 300 K, BoltzTraP2 returned these densities and conductivities, with σ/τ in 10¹⁶ S/(m s):

| Fermi level into the band (eV) | Electrons per cm³ | xx | xy | xz | yy | yz | zz |
| --- | --- | --- | --- | --- | --- | --- | --- |
| −0.180 | 1.21×10¹⁶ | 0.0530 | 0.0001 | −0.0005 | 0.0528 | −0.0007 | 0.0539 |
| −0.160 | 2.63×10¹⁶ | 0.1148 | 0.0003 | −0.0010 | 0.1143 | −0.0015 | 0.1167 |
| −0.140 | 5.69×10¹⁶ | 0.2487 | 0.0006 | −0.0023 | 0.2476 | −0.0031 | 0.2529 |
| −0.120 | 1.23×10¹⁷ | 0.5380 | 0.0014 | −0.0049 | 0.5358 | −0.0068 | 0.5471 |
| −0.100 | 2.66×10¹⁷ | 1.1617 | 0.0030 | −0.0105 | 1.1569 | −0.0147 | 1.1812 |
| −0.080 | 5.72×10¹⁷ | 2.4970 | 0.0064 | −0.0226 | 2.4865 | −0.0316 | 2.5387 |
| −0.060 | 1.22×10¹⁸ | 5.3171 | 0.0136 | −0.0479 | 5.2941 | −0.0675 | 5.4055 |
| −0.040 | 2.54×10¹⁸ | 11.1125 | 0.0284 | −0.0995 | 11.0620 | −0.1417 | 11.2951 |
| −0.020 | 5.14×10¹⁸ | 22.4348 | 0.0571 | −0.1986 | 22.3250 | −0.2885 | 22.7966 |
| 0.000 | 9.81×10¹⁸ | 42.8153 | 0.1085 | −0.3734 | 42.5913 | −0.5587 | 43.4928 |
| +0.020 | 1.74×10¹⁹ | 75.6870 | 0.1915 | −0.6532 | 75.2946 | −1.0107 | 76.8863 |
| +0.040 | 2.83×10¹⁹ | 122.8060 | 0.3103 | −1.0708 | 122.2960 | −1.6895 | 124.8560 |
| +0.060 | 4.26×10¹⁹ | 183.7350 | 0.4629 | −1.6761 | 183.4390 | −2.6074 | 187.1940 |
| +0.080 | 6.02×10¹⁹ | 256.6930 | 0.6449 | −2.5357 | 257.3600 | −3.7369 | 262.4660 |
| +0.100 | 8.07×10¹⁹ | 339.6410 | 0.8530 | −3.6981 | 342.4680 | −5.0263 | 349.0740 |

Between those rows, the 1.0×10¹⁷ electrons per cm³ of a net doping of 10¹⁷ have this σ/τ, in the same unit:

```
    0.4368     0.0011    -0.0040
    0.0011     0.4350    -0.0055
   -0.0040    -0.0055     0.4442
```

Dividing by ne²/mₑ = 0.2818, also in that unit, gives 1/m in 1/mₑ:

```
    1.550     0.004    -0.014
    0.004     1.544    -0.020
   -0.014    -0.020     1.576
```

Its principal masses are 0.63 along [−1 0 2], 0.65 along (0.92, −0.32, 0.22) and 0.65 along [1 2 1]. The conductivity mass of grains side by side is their harmonic mean, 0.642 mₑ. The Fermi level lies 0.125 eV from the edge, inside the gap, where one parabolic band of free electrons would hold 1.96×10¹⁷ per cm³. The density-of-states mass is therefore (1.00×10¹⁷/1.96×10¹⁷)^(2/3) = 0.639 mₑ.

With four different tenths of the k-points left out of the fit, though never the two at the edges, the conductivity mass is 0.6413, 0.6429, 0.6423 and 0.6413. Its largest change, 0.0010 mₑ, is taken as the error from the sampling. BoltzTraP2's four fits and sums, for both carriers, took 16 s on 4 CPUs (AMD EPYC).

Hotter carriers reach further from the edge, where a band is no longer a parabola and other valleys begin:

| Carriers | T (K) | Lightest | Middle | Heaviest | Conductivity mass | Density-of-states mass |
| --- | --- | --- | --- | --- | --- | --- |
| holes | 300 | 12.9 | over 30 | over 30 | over 30 | 14.0 |
| holes | 600 | 29.0 | over 30 | over 30 | over 30 | 10.0 |
| holes | 900 | over 30 | over 30 | over 30 | over 30 | 8.08 |
| electrons | 300 | 0.629 | 0.647 | 0.652 | 0.642 | 0.639 |
| electrons | 600 | 0.643 | 0.668 | 0.672 | 0.661 | 0.645 |
| electrons | 900 | 0.657 | 0.689 | 0.696 | 0.680 | 0.654 |

### The undoped crystal

A band holds carriers as N = 2(m kT/2πħ²)^(3/2) levels at its edge would, with m the density-of-states mass above. Heat then excites nᵢ = √(N_c N_v) exp(−E_g/2kT) of each kind. The gap is 6.753 + 5.241 = 11.994 eV, with the correction from the dielectric-dependent hybrid of r²SCAN, and is kept at its value for atoms at rest. Hybrids differ in how much exact exchange they mix in, and so in the gap. In the calculation of this polymorph's optics, HSE06 widens it by 7.958 − 6.630 = 1.328 eV. That would multiply nᵢ at 300 K by exp((5.241 − 1.328) eV/2kT), which is about 7.4×10³², and shows how uncertain nᵢ is.

| T (K) | N_c (per cm³) | N_v (per cm³) | E_g/2kT | nᵢ (per cm³) | Fermi level above the valence top (eV) |
| --- | --- | --- | --- | --- | --- |
| 300 | 1.28×10¹⁹ | 1.32×10²¹ | 231.97 | 2.35×10⁻⁸¹ | 6.057 |
| 600 | 3.68×10¹⁹ | 2.26×10²¹ | 115.99 | 1.22×10⁻³⁰ | 6.103 |
| 900 | 6.89×10¹⁹ | 3.00×10²¹ | 77.32 | 1.19×10⁻¹³ | 6.143 |

### The Hall effect

With one kind of carrier alone, a Hall measurement gives n/r in place of the carriers' density n. With one time between collisions, the factor r is 1 for a single parabolic band, and departs from it where bands are warped or where light and heavy carriers conduct together. The sums were taken on a mesh of 75×55×55. For each carrier, S is the sum of v²(−∂f/∂E) along an axis, in 1/mₑ, and A is that of the slopes times the band's curvature in the plane of two axes, in 1/mₑ². For a field along axis 3, r₃ = A₁₂/(S₁S₂), and likewise for the others. None is given where the carriers would have to move along an axis with a mass over 3, since they would hop. A time that changes with energy would raise r. The fit and these sums took 7 s on 16 CPUs (AMD EPYC).

For electrons, axes 1, 2 and 3 lie along [−1 0 2], (−0.92, 0.32, −0.22) and [1 2 1].

| T (K) | Per cm³ | S₁ | S₂ | S₃ | A₂₃ | A₁₃ | A₁₂ | r₁ | r₂ | r₃ |
| --- | --- | --- | --- | --- | --- | --- | --- | --- | --- | --- |
| 300 | 10¹⁷ | 1.591 | 1.546 | 1.534 | 2.373 | 2.441 | 2.460 | 1.00 | 1.00 | 1.00 |
| 300 | 10¹⁹ | 1.588 | 1.544 | 1.530 | 2.363 | 2.430 | 2.452 | 1.00 | 1.00 | 1.00 |
| 300 | 10²⁰ | 1.541 | 1.475 | 1.482 | 2.187 | 2.285 | 2.273 | 1.00 | 1.00 | 1.00 |
| 600 | 10¹⁷ | 1.556 | 1.492 | 1.495 | 2.233 | 2.327 | 2.322 | 1.00 | 1.00 | 1.00 |
| 600 | 10¹⁹ | 1.552 | 1.486 | 1.491 | 2.219 | 2.316 | 2.309 | 1.00 | 1.00 | 1.00 |
| 600 | 10²⁰ | 1.524 | 1.438 | 1.460 | 2.101 | 2.225 | 2.192 | 1.00 | 1.00 | 1.00 |
| 900 | 10¹⁷ | 1.519 | 1.444 | 1.449 | 2.099 | 2.208 | 2.197 | 1.00 | 1.00 | 1.00 |
| 900 | 10¹⁹ | 1.516 | 1.440 | 1.446 | 2.089 | 2.199 | 2.188 | 1.00 | 1.00 | 1.00 |
| 900 | 10²⁰ | 1.493 | 1.409 | 1.417 | 2.004 | 2.126 | 2.109 | 1.00 | 1.00 | 1.00 |

### Limits

A mass's error bar is its largest change when a tenth of the k-points is left out of the fit. That covers the sampling alone, and not the functional or the model. No Boltzmann mobility is given for holes. The holes' conductivity mass is over 3 electron masses, so they would go only about an atomic spacing between collisions, and band transport doesn't describe them. No Boltzmann mobility is given for electrons. It would need the static permittivity and the elastic constants of this cell from DFT. Whether the crystal can be doped is a question for its defects.

## Thermoelectric transport in K3Na7Li8Si6O3F36 (S15)

The bands are VASP's, in r²SCAN, with a Hubbard U where the polymorph has one.

The values are those of state S15, which stands for the polymorph. The bands, and any rates of scattering, are those of the calculation of the carriers.

### From the bands alone

The Seebeck coefficient S is the mean entropy that a carrier takes with it, over its charge. It depends on how the time between collisions changes with energy, and not on its size, so with few carriers, all of one kind, the bands nearly settle it. Rigid bands are filled to each doping. Two simple models show how much it hangs on the scattering: one time for all carriers, and a rate in proportion to the density of states, as sound waves give. σ/τ is the conductivity for each second of that one time. A mean S is tr(σS)/tr σ, in which each direction counts by its conductivity, so off-diagonal terms can put it outside the three entries shown. The second model's rate can turn the sign of S, which is that model's doing and no prediction. Where heat excites about as many carriers as the doping gives, electrons and holes cancel in S, which then hangs on the gap and on the ratio of their times.

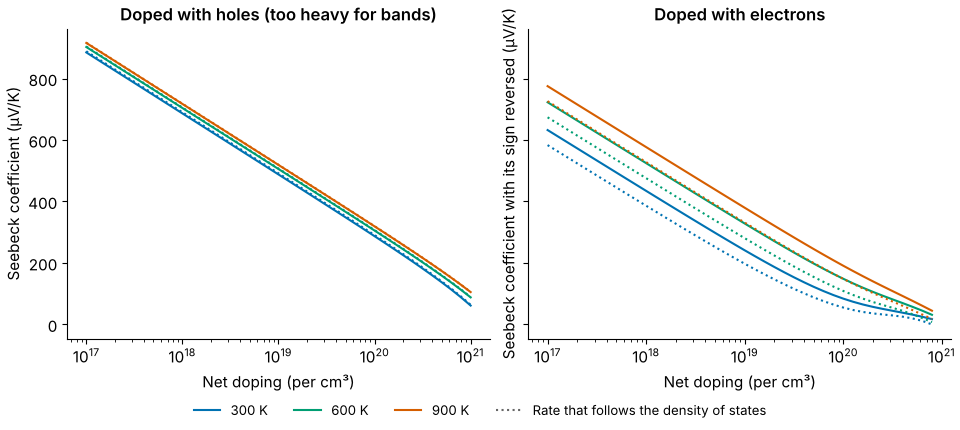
The Seebeck coefficient of K3Na7Li8Si6O3F36 (S15) from its bands alone, for grains side by side. Solid lines give every carrier the same time between collisions, and dotted ones a rate of scattering in proportion to the density of states. Where the carriers are too heavy for bands, the values are only formal.

With holes, which are too heavy for band transport, so that these are formal values, BoltzTraP2's sums give the following, with S in μV/K:

| T (K) | Net doping per cm³ | Fermi level into the band (eV) | S xx | S yy | S zz | Mean S | Mean S in the second model | σ/τ (S/(m s)) |
| --- | --- | --- | --- | --- | --- | --- | --- | --- |
| 300 | 10¹⁷ | −0.245 | +885 | +871 | +877 | +885 | +889 | 7.30×10¹³ |
| 300 | 3×10¹⁷ | −0.217 | +790 | +776 | +782 | +790 | +794 | 2.19×10¹⁴ |
| 300 | 10¹⁸ | −0.186 | +687 | +673 | +678 | +687 | +690 | 7.30×10¹⁴ |
| 300 | 3×10¹⁸ | −0.157 | +592 | +578 | +583 | +592 | +596 | 2.19×10¹⁵ |
| 300 | 10¹⁹ | −0.126 | +488 | +474 | +480 | +488 | +492 | 7.28×10¹⁵ |
| 300 | 3×10¹⁹ | −0.097 | +393 | +379 | +385 | +393 | +397 | 2.17×10¹⁶ |
| 300 | 10²⁰ | −0.066 | +287 | +275 | +281 | +287 | +291 | 7.06×10¹⁶ |
| 300 | 3×10²⁰ | −0.035 | +187 | +180 | +188 | +187 | +190 | 1.97×10¹⁷ |
| 300 | 10²¹ | +0.006 | +61 | +78 | +96 | +61 | +64 | 4.86×10¹⁷ |
| 600 | 10¹⁷ | −0.518 | +903 | +1040 | +951 | +903 | +904 | 3.24×10¹³ |
| 600 | 3×10¹⁷ | −0.462 | +808 | +945 | +857 | +808 | +810 | 9.73×10¹³ |
| 600 | 10¹⁸ | −0.399 | +704 | +841 | +753 | +704 | +706 | 3.24×10¹⁴ |
| 600 | 3×10¹⁸ | −0.342 | +609 | +747 | +658 | +610 | +611 | 9.72×10¹⁴ |
| 600 | 10¹⁹ | −0.280 | +506 | +643 | +554 | +506 | +507 | 3.23×10¹⁵ |
| 600 | 3×10¹⁹ | −0.223 | +410 | +550 | +460 | +411 | +412 | 9.64×10¹⁵ |
| 600 | 10²⁰ | −0.160 | +305 | +449 | +356 | +305 | +307 | 3.14×10¹⁶ |
| 600 | 3×10²⁰ | −0.100 | +207 | +363 | +263 | +207 | +208 | 8.81×10¹⁶ |
| 600 | 10²¹ | −0.028 | +88 | +295 | +163 | +88 | +89 | 2.26×10¹⁷ |
| 900 | 10¹⁷ | −0.799 | +915 | +1216 | +988 | +916 | +917 | 1.90×10¹³ |
| 900 | 3×10¹⁷ | −0.714 | +821 | +1121 | +893 | +821 | +822 | 5.71×10¹³ |
| 900 | 10¹⁸ | −0.621 | +717 | +1017 | +790 | +718 | +718 | 1.90×10¹⁴ |
| 900 | 3×10¹⁸ | −0.536 | +622 | +923 | +695 | +623 | +624 | 5.70×10¹⁴ |
| 900 | 10¹⁹ | −0.442 | +518 | +819 | +591 | +519 | +520 | 1.90×10¹⁵ |
| 900 | 3×10¹⁹ | −0.357 | +423 | +725 | +497 | +424 | +425 | 5.66×10¹⁵ |
| 900 | 10²⁰ | −0.262 | +318 | +622 | +393 | +319 | +320 | 1.85×10¹⁶ |
| 900 | 3×10²⁰ | −0.174 | +220 | +531 | +299 | +221 | +222 | 5.22×10¹⁶ |
| 900 | 10²¹ | −0.068 | +104 | +437 | +198 | +105 | +106 | 1.39×10¹⁷ |

With four different tenths of the k-points left out of the fit, the mean S at 300 K and 10¹⁹ holes per cm³ is +488.0, +488.0, +488.0 and +488.0.

With electrons, BoltzTraP2's sums give the following, with S in μV/K:

| T (K) | Net doping per cm³ | Fermi level into the band (eV) | S xx | S yy | S zz | Mean S | Mean S in the second model | σ/τ (S/(m s)) |
| --- | --- | --- | --- | --- | --- | --- | --- | --- |
| 300 | 10¹⁷ | −0.125 | −632 | −633 | −633 | −632 | −583 | 4.39×10¹⁵ |
| 300 | 3×10¹⁷ | −0.097 | −538 | −538 | −538 | −538 | −489 | 1.32×10¹⁶ |
| 300 | 10¹⁸ | −0.065 | −434 | −435 | −435 | −435 | −386 | 4.39×10¹⁶ |
| 300 | 3×10¹⁸ | −0.035 | −341 | −341 | −341 | −341 | −294 | 1.32×10¹⁷ |
| 300 | 10¹⁹ | +0.001 | −241 | −241 | −241 | −241 | −197 | 4.38×10¹⁷ |
| 300 | 3×10¹⁹ | +0.043 | −156 | −158 | −157 | −157 | −119 | 1.31×10¹⁸ |
| 300 | 10²⁰ | +0.117 | −82 | −85 | −85 | −84 | −55 | 4.22×10¹⁸ |
| 300 | 3×10²⁰ | +0.244 | −44 | −46 | −47 | −46 | −30 | 1.21×10¹⁹ |
| 600 | 10¹⁷ | −0.305 | −721 | −724 | −724 | −723 | −674 | 4.27×10¹⁵ |
| 600 | 3×10¹⁷ | −0.249 | −626 | −629 | −629 | −628 | −579 | 1.28×10¹⁶ |
| 600 | 10¹⁸ | −0.186 | −523 | −526 | −526 | −525 | −476 | 4.27×10¹⁶ |
| 600 | 3×10¹⁸ | −0.128 | −429 | −431 | −432 | −431 | −382 | 1.28×10¹⁷ |
| 600 | 10¹⁹ | −0.062 | −326 | −329 | −329 | −328 | −281 | 4.25×10¹⁷ |
| 600 | 3×10¹⁹ | +0.004 | −236 | −239 | −239 | −238 | −193 | 1.27×10¹⁸ |
| 600 | 10²⁰ | +0.098 | −147 | −149 | −150 | −149 | −109 | 4.15×10¹⁸ |
| 600 | 3×10²⁰ | +0.235 | −86 | −84 | −83 | −84 | −56 | 1.21×10¹⁹ |
| 900 | 10¹⁷ | −0.507 | −776 | −775 | −775 | −775 | −726 | 4.14×10¹⁵ |
| 900 | 3×10¹⁷ | −0.422 | −681 | −680 | −680 | −681 | −632 | 1.24×10¹⁶ |
| 900 | 10¹⁸ | −0.328 | −578 | −577 | −577 | −577 | −528 | 4.14×10¹⁶ |
| 900 | 3×10¹⁸ | −0.242 | −483 | −482 | −482 | −483 | −434 | 1.24×10¹⁷ |
| 900 | 10¹⁹ | −0.146 | −381 | −379 | −379 | −380 | −331 | 4.13×10¹⁷ |
| 900 | 3×10¹⁹ | −0.053 | −288 | −287 | −287 | −287 | −240 | 1.24×10¹⁸ |
| 900 | 10²⁰ | +0.066 | −193 | −190 | −190 | −191 | −148 | 4.06×10¹⁸ |
| 900 | 3×10²⁰ | +0.220 | −120 | −109 | −108 | −112 | −78 | 1.17×10¹⁹ |

With four different tenths of the k-points left out of the fit, the mean S at 300 K and 10¹⁹ electrons per cm³ is −240.7, −241.3, −241.2 and −240.6.

### Limits

The error bar on a Seebeck coefficient from the bands alone is its largest change when a tenth of the k-points is left out of the fit. That covers the sampling alone, and not the functional or the model. No power factor is given for holes. The holes' conductivity mass is over 3 electron masses, so they would go only about an atomic spacing between collisions, and band transport doesn't describe them. No power factor is given for electrons. It would need the static permittivity and the elastic constants of this cell from DFT. The holes are so heavy that they may hop, and the Seebeck coefficient of a band then doesn't apply. The bands are taken as rigid, and as they are at 0 K. Whether the crystal can be doped so far, or survives these temperatures, isn't decided here.
